# Simulated properties of K3TaNbRuO9, polymorph F1 (part 4 of 4)

The nominal charges in K3TaNbRuO9 are K +1, Ta +5, Nb +5, Ru +5 and O -2. A structure search gave the polymorphs and their orderings their names. “The learned potential” is the interatomic potential of that search. PET-MAD and PET-OMat are open learned potentials, and are named wherever they're used. Our DFT code, like VASP, is a plane-wave DFT code. These logs supplement a report on the compound, whose other calculations supply the inputs that aren't derived here.

S67, an ordering of polymorph F1, as relaxed in r²SCAN+rVV10 with no U, in fractional coordinates:
P1; a 8.832, b 8.852, c 11.170, α 108.4, β 108.5, γ 101.5
K 0.166 0.996 0.914
K 0.500 0.998 0.750
K 0.998 0.498 0.251
K 0.334 0.497 0.083
K 0.336 0.500 0.585
K 0.169 0.999 0.419
K 0.666 0.497 0.913
K 0.996 0.500 0.747
K 0.502 0.001 0.251
K 0.831 0.999 0.081
K 0.833 0.997 0.584
K 0.670 0.500 0.421
Ta 0.252 0.246 0.249
Ta 0.083 0.746 0.082
Ta 0.913 0.245 0.915
Ta 0.750 0.744 0.250
Nb 0.417 0.746 0.914
Nb 0.252 0.242 0.751
Nb 0.417 0.746 0.419
Nb 0.917 0.246 0.418
Ru 0.082 0.746 0.583
Ru 0.750 0.747 0.750
Ru 0.584 0.247 0.084
Ru 0.582 0.246 0.582
O 0.999 0.499 0.999
O 0.582 0.752 0.335
O 0.084 0.251 0.083
O 0.167 0.000 0.665
O 0.748 0.250 0.000
O 0.418 0.251 0.918
O 0.665 0.499 0.166
O 0.586 0.752 0.832
O 0.584 0.752 0.585
O 0.832 0.998 0.832
O 0.247 0.751 0.502
O 0.249 0.751 0.250
O 0.001 0.505 0.501
O 0.916 0.751 0.166
O 0.248 0.752 0.747
O 0.334 0.503 0.335
O 0.918 0.754 0.667
O 0.918 0.751 0.418
O 0.502 0.007 0.001
O 0.083 0.252 0.333
O 0.584 0.752 0.084
O 0.669 0.506 0.667
O 0.251 0.752 0.999
O 0.915 0.750 0.915
O 0.167 0.000 0.167
O 0.083 0.250 0.832
O 0.083 0.252 0.583
O 0.334 0.503 0.833
O 0.747 0.251 0.501
O 0.747 0.251 0.247
O 0.501 0.007 0.503
O 0.418 0.251 0.166
O 0.747 0.251 0.748
O 0.833 0.001 0.334
O 0.419 0.252 0.666
O 0.419 0.252 0.419
K has 12 O at 2.74–2.85 Å; Ta has 6 O at 1.94–2.04 Å; Nb has 6 O at 1.92–2.07 Å; Ru has 6 O at 1.89–2.06 Å.
By those neighbours, the K polyhedra share corners and faces with one another and form a three-dimensional network; the Ta polyhedra share corners with one another and form chains; the Nb polyhedra share corners with one another and form isolated groups; the Ru polyhedra share corners with one another and form isolated groups. All the bonds between cations and anions together form a three-dimensional network.

A calculation below may use another cell or other axes, or relax the structure again.

## Adsorption of small molecules on K₃TaNbRuO₉, polymorph F1

### Set-up

The slabs are cut from S67, the ordering of polymorph F1 that stands for the most weight at 300 K, 50%. Its indices are those of the surface energies.

The adsorption energy is E = E_both − E_slab − E_molecule, which is negative where the molecule binds. It bears on how the crystal takes to air, and on its use as a sensor or a catalyst.

The face is (001), on its best cut. It is the upper side of the (001) slab, whose other side differs and isn't searched. It is in a slab of 60 atoms whose surface cell is 8.83 by 8.85 Å at 101.5°, with one molecule in it. The sites are searched in PET-MAD, an open machine-learned potential trained on r²SCAN, with the D3 dispersion correction added. In each try the molecule is turned at random, lowered at a random place until it touches, and relaxed together with 12 of the slab's atoms. Those over 4 Å under the top are held. So are the magnetic atoms and their nearest neighbours, out to 1.15 times each one's shortest distance, where PET-OMat had relaxed them, since PET-MAD has no spin. Any binding to them is therefore unsure, in either direction. Water is also started split, as OH and H. A molecule counts as split if its own bonds have changed. After each try the molecule is taken away and the face relaxed again. If that lies over 0.05 eV under the clean face, the molecule has also set off a change of the face, and E_slab is the changed face's energy. A try doesn't count if it gains over 6 eV, if it only swaps an H with the slab, or if the molecule or a piece of it ends over 4.5 Å from the slab.

### The search

PET-MAD returned −472.9765 eV for the clean slab, and the following for the molecules alone.

| Molecule | Energy (eV) | Bonds (Å) |
| --- | --- | --- |
| H₂O | −15.3019 | O–H 0.96, O–H 0.96 |
| CO₂ | −24.7570 | C–O 1.16, C–O 1.16 |
| CO | −16.0395 | O–C 1.13 |
| NH₃ | −20.7768 | N–H 1.01, N–H 1.01, N–H 1.01 |

#### H₂O

The contacts are the shortest distance from each of the molecule's elements to the slab, and name the molecule's atom first. The height is its mean above the face's outermost atom.

| Started | Ended | Energy (eV) | E_slab (eV) | Adsorption energy (eV) | Its bonds (Å) | Closest contacts (Å) | Height (Å) | Face's largest move (Å) | Counts |
| --- | --- | --- | --- | --- | --- | --- | --- | --- | --- |
| whole | whole | −488.9913 | −472.9765 | −0.713 | O–H 0.96, O–H 0.98 | H–O 1.81, O–K 2.67 | 0.48 | 0.17 | yes |
| whole | whole | −488.9912 | −472.9765 | −0.713 | O–H 0.96, O–H 0.98 | H–O 1.82, O–K 2.66 | 0.47 | 0.17 | yes |
| split | whole | −488.9912 | −472.9765 | −0.713 | O–H 0.96, O–H 0.98 | H–O 1.82, O–K 2.66 | 0.49 | 0.18 | yes |
| whole | whole | −488.9881 | −472.9765 | −0.710 | O–H 0.96, O–H 0.98 | H–O 1.77, O–K 2.67 | 0.45 | 0.18 | yes |
| whole | whole | −488.9880 | −472.9765 | −0.710 | O–H 0.96, O–H 0.98 | H–O 1.77, O–K 2.68 | 0.44 | 0.19 | yes |
| split | whole | −488.9778 | −472.9765 | −0.699 | O–H 0.96, O–H 0.98 | H–O 1.75, O–K 2.68 | 0.49 | 0.20 | yes |
| whole | whole | −488.9763 | −472.9765 | −0.698 | O–H 0.96, O–H 0.98 | H–O 1.79, O–K 2.67 | 0.54 | 0.17 | yes |
| whole | whole | −488.9757 | −472.9765 | −0.697 | O–H 0.96, O–H 0.98 | H–O 1.81, O–K 2.66 | 0.55 | 0.15 | yes |
| split | whole | −488.9756 | −472.9765 | −0.697 | O–H 0.96, O–H 0.98 | H–O 1.76, O–K 2.67 | 0.53 | 0.18 | yes |
| whole | whole | −488.9143 | −472.9765 | −0.636 | O–H 0.96, O–H 0.98 | H–O 1.69, O–O 2.66 | 0.66 | 0.13 | yes |
| whole | whole | −488.9066 | −472.9765 | −0.628 | O–H 0.96, O–H 0.98 | H–O 1.73, O–O 2.69 | 0.68 | 0.12 | yes |
| whole | whole | −488.9066 | −472.9765 | −0.628 | O–H 0.96, O–H 0.98 | H–O 1.72, O–O 2.68 | 0.67 | 0.13 | yes |
| split | whole | −488.8389 | −472.9765 | −0.560 | O–H 0.96, O–H 0.97 | H–O 1.97, O–K 2.71 | 1.30 | 0.09 | yes |
| whole | whole | −488.8382 | −472.9765 | −0.560 | O–H 0.96, O–H 0.97 | H–O 1.97, O–K 2.69 | 1.40 | 0.09 | yes |
| whole | whole | −488.8336 | −472.9765 | −0.555 | O–H 0.96, O–H 0.97 | H–O 1.96, O–K 2.70 | 1.45 | 0.11 | yes |
| whole | whole | −488.7460 | −472.9765 | −0.468 | O–H 0.96, O–H 0.97 | H–O 1.99, O–K 2.69 | 1.79 | 0.06 | yes |
| whole | whole | −488.7188 | −472.9765 | −0.440 | O–H 0.96, O–H 0.96 | H–O 1.98, O–O 2.76 | 0.33 | 0.09 | yes |
| split | whole | −488.7103 | −472.9765 | −0.432 | O–H 0.96, O–H 0.96 | H–O 2.02, O–O 2.85 | 0.34 | 0.10 | yes |
| split | whole | −488.6840 | −472.9765 | −0.406 | O–H 0.96, O–H 0.96 | H–O 1.92, O–O 2.73 | −0.07 | 0.07 | yes |
| whole | whole | −488.4104 | −472.9765 | −0.132 | O–H 0.96, O–H 0.96 | H–O 2.44, O–O 2.96 | 2.50 | 0.04 | yes |
| split | whole | −488.2095 | −472.9765 | 0.069 | O–H 0.98, O–H 1.02 | H–O 1.84, O–K 2.81 | 0.80 | 1.00 | yes, though still falling |
| split | split | −486.7143 | −472.9765 | 1.564 | O–H 0.96 | H–O 0.97, O–Ru 2.09 | 0.15 | 0.33 | yes |
| split | split | −486.6279 | −472.9765 | 1.651 | O–H 0.96 | H–O 0.98, O–Ru 2.16 | −0.27 | 0.22 | yes |
| split | split | −486.3904 | −472.9765 | 1.888 | O–H 0.96 | H–O 0.98, O–Ru 2.17 | −0.23 | 0.23 | yes |
| split | split | −485.7040 | −472.9765 | 2.574 | O–H 0.96 | H–O 0.98, O–O 2.26 | 0.43 | 0.16 | yes |
| split | split | −485.0492 | −472.9765 | 3.229 | O–H 0.96 | H–Ru 1.64, O–Ru 2.13 | −0.33 | 0.23 | yes |
| split | split | −484.3423 | −472.9765 | 3.936 | O–H 0.96 | H–Ru 1.61, O–O 2.20 | 0.72 | 0.23 | yes |
| split | split | −482.8773 | −472.9765 | 5.401 | O–H 0.97 | O–K 2.45, H–K 2.48 | 0.75 | 1.72 | yes, though still falling |

#### CO₂

| Started | Ended | Energy (eV) | E_slab (eV) | Adsorption energy (eV) | Its bonds (Å) | Closest contacts (Å) | Height (Å) | Face's largest move (Å) | Counts |
| --- | --- | --- | --- | --- | --- | --- | --- | --- | --- |
| whole | whole | −498.3478 | −472.9765 | −0.614 | C–O 1.16, C–O 1.16 | C–O 2.62, O–K 2.85 | 0.90 | 0.03 | yes |
| whole | whole | −498.3476 | −472.9765 | −0.614 | C–O 1.16, C–O 1.16 | C–O 2.61, O–K 2.85 | 0.89 | 0.05 | yes |
| whole | whole | −498.3473 | −472.9765 | −0.614 | C–O 1.16, C–O 1.16 | C–O 2.63, O–K 2.85 | 0.91 | 0.05 | yes |
| whole | whole | −498.3403 | −472.9765 | −0.607 | C–O 1.16, C–O 1.16 | C–O 2.63, O–K 2.86 | 0.89 | 0.04 | yes |
| whole | whole | −498.3027 | −472.9765 | −0.569 | C–O 1.16, C–O 1.16 | O–K 2.76, C–O 3.00 | 0.91 | 0.08 | yes |
| whole | whole | −498.2075 | −472.9765 | −0.474 | C–O 1.15, C–O 1.16 | O–K 2.76, C–O 2.89 | 1.90 | 0.02 | yes |
| whole | whole | −498.1997 | −472.9765 | −0.466 | C–O 1.15, C–O 1.16 | O–K 2.76, C–O 2.85 | 1.78 | 0.02 | yes |
| whole | whole | −498.1570 | −472.9765 | −0.423 | C–O 1.16, C–O 1.16 | O–K 2.81, C–O 2.95 | 1.26 | 0.09 | yes |
| whole | whole | −498.1468 | −472.9765 | −0.413 | C–O 1.16, C–O 1.16 | O–K 2.79, C–O 2.86 | 2.30 | 0.05 | yes |
| whole | whole | −498.1164 | −472.9765 | −0.383 | C–O 1.16, C–O 1.16 | C–O 2.75, O–O 2.98 | 1.07 | 0.05 | yes |
| whole | whole | −498.0996 | −472.9765 | −0.366 | C–O 1.16, C–O 1.16 | C–O 2.75, O–O 2.89 | 1.74 | 0.08 | yes |
| whole | whole | −498.0870 | −472.9765 | −0.353 | C–O 1.16, C–O 1.16 | O–K 2.72, C–K 3.78 | 2.39 | 0.07 | yes |
| whole | whole | −498.0841 | −472.9765 | −0.351 | C–O 1.16, C–O 1.16 | C–O 2.73, O–O 2.93 | 2.72 | 0.01 | yes |
| whole | whole | −498.0730 | −472.9765 | −0.339 | C–O 1.16, C–O 1.16 | C–O 2.76, O–O 2.98 | 2.65 | 0.02 | yes |

#### CO

| Started | Ended | Energy (eV) | E_slab (eV) | Adsorption energy (eV) | Its bonds (Å) | Closest contacts (Å) | Height (Å) | Face's largest move (Å) | Counts |
| --- | --- | --- | --- | --- | --- | --- | --- | --- | --- |
| whole | whole | −489.3360 | −472.9765 | −0.320 | O–C 1.12 | C–O 2.82, O–O 3.21 | 0.92 | 0.04 | yes |
| whole | whole | −489.3192 | −472.9765 | −0.303 | O–C 1.12 | C–O 2.78, O–O 3.15 | 0.94 | 0.02 | yes |
| whole | whole | −489.2639 | −472.9765 | −0.248 | O–C 1.12 | C–K 3.12, O–O 3.30 | 1.76 | 0.03 | yes |
| whole | whole | −489.2469 | −472.9765 | −0.231 | O–C 1.12 | C–K 3.13, O–O 3.49 | 2.04 | 0.04 | yes |
| whole | whole | −489.2296 | −472.9765 | −0.214 | O–C 1.12 | C–O 2.84, O–O 3.18 | 1.24 | 0.04 | yes |
| whole | whole | −489.2128 | −472.9765 | −0.197 | O–C 1.12 | O–K 2.96, C–O 3.20 | 1.63 | 0.03 | yes |
| whole | whole | −489.1984 | −472.9765 | −0.182 | O–C 1.13 | O–K 2.93, C–O 3.13 | 1.81 | 0.05 | yes |
| whole | whole | −489.1907 | −472.9765 | −0.175 | O–C 1.13 | O–K 2.94, C–O 3.01 | 2.10 | 0.08 | yes |
| whole | whole | −489.1735 | −472.9765 | −0.158 | O–C 1.13 | C–O 3.13, O–O 3.31 | 1.52 | 0.02 | yes |
| whole | whole | −489.1655 | −472.9765 | −0.150 | O–C 1.13 | C–O 2.99, O–O 3.22 | 1.41 | 0.04 | yes |
| whole | whole | −489.1585 | −472.9765 | −0.143 | O–C 1.13 | O–K 3.01, C–O 3.23 | 1.61 | 0.06 | yes |
| whole | whole | −489.1351 | −472.9765 | −0.119 | O–C 1.12 | O–O 3.08, C–O 3.19 | 2.16 | 0.03 | yes |
| whole | whole | −489.1161 | −472.9765 | −0.100 | O–C 1.13 | C–O 3.02, O–O 3.07 | 2.87 | 0.03 | yes |
| whole | whole | −489.1089 | −472.9765 | −0.093 | O–C 1.13 | C–O 3.14, O–O 3.29 | 3.07 | 0.05 | yes |

#### NH₃

| Started | Ended | Energy (eV) | E_slab (eV) | Adsorption energy (eV) | Its bonds (Å) | Closest contacts (Å) | Height (Å) | Face's largest move (Å) | Counts |
| --- | --- | --- | --- | --- | --- | --- | --- | --- | --- |
| whole | whole | −494.3952 | −472.9765 | −0.642 | N–H 1.01, N–H 1.01, N–H 1.02 | H–O 2.20, N–K 2.80 | 1.04 | 0.09 | yes |
| whole | whole | −494.3951 | −472.9765 | −0.642 | N–H 1.01, N–H 1.01, N–H 1.02 | H–O 2.22, N–K 2.80 | 1.03 | 0.08 | yes |
| whole | whole | −494.3943 | −472.9765 | −0.641 | N–H 1.01, N–H 1.01, N–H 1.02 | H–O 2.27, N–K 2.79 | 1.08 | 0.09 | yes |
| whole | whole | −494.3923 | −472.9765 | −0.639 | N–H 1.01, N–H 1.01, N–H 1.02 | H–O 2.23, N–K 2.80 | 1.07 | 0.09 | yes |
| whole | whole | −494.3919 | −472.9765 | −0.639 | N–H 1.01, N–H 1.01, N–H 1.02 | H–O 2.21, N–K 2.82 | 0.95 | 0.09 | yes |
| whole | whole | −494.3241 | −472.9765 | −0.571 | N–H 1.01, N–H 1.01, N–H 1.01 | H–O 2.25, N–K 2.82 | 1.55 | 0.04 | yes |
| whole | whole | −494.3051 | −472.9765 | −0.552 | N–H 1.01, N–H 1.01, N–H 1.02 | H–O 2.03, N–K 2.77 | 1.24 | 0.11 | yes |
| whole | whole | −494.2986 | −472.9765 | −0.545 | N–H 1.01, N–H 1.01, N–H 1.02 | H–O 2.16, N–K 2.74 | 1.30 | 0.11 | yes |
| whole | whole | −494.2416 | −472.9765 | −0.488 | N–H 1.01, N–H 1.01, N–H 1.01 | H–O 2.69, N–K 2.79 | 1.87 | 0.07 | yes |
| whole | whole | −494.1736 | −472.9765 | −0.420 | N–H 1.01, N–H 1.01, N–H 1.02 | H–O 2.00, N–O 3.00 | 0.96 | 0.06 | yes |
| whole | whole | −494.0974 | −472.9765 | −0.344 | N–H 1.01, N–H 1.01, N–H 1.02 | H–O 1.97, N–O 2.97 | 1.04 | 0.03 | yes |
| whole | whole | −494.0926 | −472.9765 | −0.339 | N–H 1.01, N–H 1.01, N–H 1.01 | H–O 2.21, N–O 3.21 | 1.41 | 0.06 | yes |
| whole | whole | −493.9138 | −472.9765 | −0.161 | N–H 1.01, N–H 1.01, N–H 1.01 | H–O 2.17, N–O 3.16 | 3.05 | 0.02 | yes |
| whole | whole | −493.8759 | −472.9765 | −0.123 | N–H 1.01, N–H 1.01, N–H 1.01 | H–O 2.79, N–O 3.48 | 2.28 | 0.05 | yes |

For the most strongly bound try, H₂O, E = −488.9913 − (−472.9765) − (−15.3019) = −0.713 eV. The whole search took 7 minutes on a machine with 60 CPU cores.

### The check in DFT

These lowest tries are run as they are in r²SCAN+rVV10+U, with a dipole correction, a 600 eV cutoff and a 2×2×1 mesh. Forces remain, since DFT relaxes nothing here and the held atoms never moved. Some spins start up and the others down, as in the lowest order that fits the crystal's cell. No other order or filling of the orbitals was tried in the slabs. U is 1.8 eV on Ru, as calculated for this crystal. The crystal's cell and atoms were relaxed without U, and are kept. For the clean slab VASP printed:

```
       N       E                     dE             d eps       ncg     rms          rms(c)
DAV:   1    -0.847345451455E+03   -0.84735E+03   -0.54765E+01  7032   0.299E+01    0.768E+01
DAV:   2    -0.844428572390E+03    0.29169E+01   -0.30142E+01  7912   0.274E+01    0.655E+01
DAV:   3    -0.843304103854E+03    0.11245E+01   -0.67609E+01  8120   0.225E+01    0.562E+01
DAV:   4    -0.840490553235E+03    0.28136E+01   -0.21153E+01  7968   0.190E+01    0.271E+01
DAV:   5    -0.838688758460E+03    0.18018E+01   -0.29229E+01  7880   0.151E+01    0.157E+01
DAV:   6    -0.836813785197E+03    0.18750E+01   -0.76426E+00  7592   0.100E+01    0.122E+01
DAV:   7    -0.837090443151E+03   -0.27666E+00   -0.19081E+00  7896   0.383E+00    0.953E+00
DAV:   8    -0.837416644080E+03   -0.32620E+00   -0.69338E-01  8048   0.252E+00    0.814E+00
DAV:   9    -0.837840426298E+03   -0.42378E+00   -0.67272E-01  7656   0.234E+00    0.645E+00
DAV:  10    -0.838143373601E+03   -0.30295E+00   -0.40667E-01  7944   0.258E+00    0.329E+00
DAV:  11    -0.838142717602E+03    0.65600E-03   -0.22295E-01  8048   0.170E+00    0.179E+00
DAV:  12    -0.838117362925E+03    0.25355E-01   -0.10838E-01  6864   0.137E+00    0.101E+00
DAV:  13    -0.838114805730E+03    0.25572E-02   -0.48167E-02  7824   0.706E-01    0.671E-01
DAV:  14    -0.838114295020E+03    0.51071E-03   -0.12788E-02  7720   0.425E-01    0.489E-01
DAV:  15    -0.838110113654E+03    0.41814E-02   -0.80938E-03  7272   0.339E-01    0.347E-01
DAV:  16    -0.838107535963E+03    0.25777E-02   -0.80675E-03  7264   0.331E-01    0.238E-01
DAV:  17    -0.838106475730E+03    0.10602E-02   -0.50610E-03  7120   0.217E-01    0.185E-01
DAV:  18    -0.838106253546E+03    0.22218E-03   -0.26917E-03  6568   0.146E-01    0.159E-01
DAV:  19    -0.838106408538E+03   -0.15499E-03   -0.19405E-03  6304   0.121E-01    0.136E-01
DAV:  20    -0.838107280045E+03   -0.87151E-03   -0.43047E-03  6104   0.133E-01    0.108E-01
DAV:  21    -0.838108176788E+03   -0.89674E-03   -0.35316E-03  6752   0.110E-01    0.959E-02
DAV:  22    -0.838109227646E+03   -0.10509E-02   -0.25907E-03  6368   0.937E-02    0.768E-02
DAV:  23    -0.838109739699E+03   -0.51205E-03   -0.13212E-03  6672   0.738E-02    0.678E-02
DAV:  24    -0.838110161557E+03   -0.42186E-03   -0.65180E-04  5120   0.559E-02    0.610E-02
DAV:  25    -0.838110251553E+03   -0.89995E-04   -0.12151E-03  6088   0.693E-02    0.544E-02
DAV:  26    -0.838110142209E+03    0.10934E-03   -0.60588E-04  5536   0.575E-02    0.466E-02
DAV:  27    -0.838109866890E+03    0.27532E-03   -0.45336E-04  4928   0.515E-02    0.396E-02
DAV:  28    -0.838110097764E+03   -0.23087E-03   -0.47641E-04  5368   0.525E-02    0.318E-02
DAV:  29    -0.838110258670E+03   -0.16091E-03   -0.47184E-04  5216   0.509E-02    0.266E-02
DAV:  30    -0.838110441251E+03   -0.18258E-03   -0.44617E-04  5144   0.470E-02    0.218E-02
DAV:  31    -0.838110710613E+03   -0.26936E-03   -0.14951E-04  4120   0.378E-02    0.193E-02
DAV:  32    -0.838111151662E+03   -0.44105E-03   -0.13632E-04  4104   0.343E-02    0.161E-02
DAV:  33    -0.838111669020E+03   -0.51736E-03   -0.19349E-04  4448   0.367E-02    0.127E-02
DAV:  34    -0.838111820843E+03   -0.15182E-03   -0.13479E-04  3992   0.331E-02    0.102E-02
DAV:  35    -0.838111871905E+03   -0.51062E-04   -0.15473E-04  3992   0.311E-02
   1 F= -.83811187E+03 E0= -.83811187E+03  d E =-.206685E-41  mag=    -2.0003

  FREE ENERGIE OF THE ION-ELECTRON SYSTEM (eV)
  ---------------------------------------------------
  free  energy   TOTEN  =      -838.11187190 eV

  energy  without entropy=     -838.11187190  energy(sigma->0) =     -838.11187190

 dipolmoment           0.000000      0.000000     -0.089173 electrons x Angstroem
```

With H₂O:

```
       N       E                     dE             d eps       ncg     rms          rms(c)
DAV:   1    -0.863936721170E+03   -0.86394E+03   -0.38089E+01  7416   0.331E+01    0.664E+01
DAV:   2    -0.860522108323E+03    0.34146E+01   -0.58494E+01  8184   0.258E+01    0.654E+01
DAV:   3    -0.855184201060E+03    0.53379E+01   -0.22215E+01  8192   0.131E+01    0.587E+01
DAV:   4    -0.854248141337E+03    0.93606E+00   -0.27504E+00  8368   0.942E+00    0.360E+01
DAV:   5    -0.854140227927E+03    0.10791E+00   -0.35444E+00  8040   0.768E+00    0.106E+01
DAV:   6    -0.854085841691E+03    0.54386E-01   -0.11090E+00  8016   0.444E+00    0.834E+00
DAV:   7    -0.854051553396E+03    0.34288E-01   -0.19597E-01  8264   0.172E+00    0.656E+00
DAV:   8    -0.853969861339E+03    0.81692E-01   -0.34262E-01  7420   0.281E+00    0.207E+00
DAV:   9    -0.853938958687E+03    0.30903E-01   -0.85500E-02  8088   0.127E+00    0.118E+00
DAV:  10    -0.853923418779E+03    0.15540E-01   -0.37759E-02  8380   0.742E-01    0.652E-01
DAV:  11    -0.853915829737E+03    0.75890E-02   -0.92488E-03  8240   0.354E-01    0.446E-01
DAV:  12    -0.853904661694E+03    0.11168E-01   -0.12649E-02  7192   0.452E-01    0.325E-01
DAV:  13    -0.853898139023E+03    0.65227E-02   -0.16329E-02  7240   0.419E-01    0.225E-01
DAV:  14    -0.853894294034E+03    0.38450E-02   -0.68094E-03  7272   0.268E-01    0.211E-01
DAV:  15    -0.853891616326E+03    0.26777E-02   -0.45689E-03  6544   0.208E-01    0.147E-01
DAV:  16    -0.853890063837E+03    0.15525E-02   -0.44343E-03  6688   0.167E-01    0.124E-01
DAV:  17    -0.853889628734E+03    0.43510E-03   -0.20101E-03  6800   0.139E-01    0.787E-02
DAV:  18    -0.853889978749E+03   -0.35001E-03   -0.22313E-03  6376   0.136E-01    0.724E-02
DAV:  19    -0.853890336841E+03   -0.35809E-03   -0.92745E-04  6848   0.102E-01    0.629E-02
DAV:  20    -0.853890483750E+03   -0.14691E-03   -0.53821E-05  3864   0.359E-02    0.537E-02
DAV:  21    -0.853891332977E+03   -0.84923E-03   -0.40678E-04  5472   0.465E-02    0.320E-02
DAV:  22    -0.853892031509E+03   -0.69853E-03   -0.17082E-04  4640   0.395E-02    0.218E-02
DAV:  23    -0.853892201295E+03   -0.16979E-03   -0.52553E-05  3856   0.396E-02    0.175E-02
DAV:  24    -0.853892338452E+03   -0.13716E-03   -0.62519E-05  3632   0.322E-02    0.163E-02
DAV:  25    -0.853892481426E+03   -0.14297E-03   -0.90913E-05  4016   0.433E-02    0.117E-02
DAV:  26    -0.853892598413E+03   -0.11699E-03   -0.12218E-04  4088   0.407E-02    0.953E-03
DAV:  27    -0.853892670454E+03   -0.72040E-04   -0.55248E-05  3576   0.345E-02    0.907E-03
DAV:  28    -0.853892795317E+03   -0.12486E-03   -0.34892E-05  3384   0.284E-02    0.710E-03
DAV:  29    -0.853892899650E+03   -0.10433E-03   -0.30940E-05  3392   0.247E-02    0.549E-03
DAV:  30    -0.853892970179E+03   -0.70529E-04   -0.25018E-05  3480   0.221E-02    0.371E-03
DAV:  31    -0.853893034933E+03   -0.64754E-04   -0.24812E-05  3480   0.201E-02    0.318E-03
DAV:  32    -0.853893068643E+03   -0.33710E-04   -0.19703E-05  3336   0.194E-02
   1 F= -.85389307E+03 E0= -.85389307E+03  d E =-.506605E-12  mag=     4.0000

  FREE ENERGIE OF THE ION-ELECTRON SYSTEM (eV)
  ---------------------------------------------------
  free  energy   TOTEN  =      -853.89306864 eV

  energy  without entropy=     -853.89306864  energy(sigma->0) =     -853.89306864

 dipolmoment           0.000000      0.000000      0.071176 electrons x Angstroem

 POSITION                                       TOTAL-FORCE (eV/Angst)
 -----------------------------------------------------------------------------------
      4.79420      0.02516     19.19480        -0.031904      0.050625      0.033420
      4.29575      8.33774     18.37732         0.053607      0.016698      0.013169
      6.69070      7.13631      7.35045        -0.515264      0.471762      1.510123
      3.00266      2.86863      7.37813         0.146423      0.046812      0.754269
      6.88383      3.42210      8.87624         0.589396     -0.393203      0.791584
      1.60269      7.76280      8.87069         0.255415     -0.383310      0.541275
      0.80227      3.00959      9.52586         0.416686     -0.002936      0.036329
      4.28597      7.20134      9.32760         0.293918      0.126189      0.180592
      2.56959      5.09644      9.50681         0.005773     -0.149895      0.167177
      7.93549      0.86773      9.30904        -0.059350     -0.493880      0.131303
      3.54525      2.55912     10.29974         0.407984     -0.330722      0.735104
      7.09283      6.86637     10.28825         0.038504     -0.051924      0.218151
      4.41101      0.01508     11.24363         0.121235      0.225510     -0.188399
      6.18600      2.20851     11.24394        -0.404490     -0.210015     -0.077228
      0.85711      6.52924     11.25829        -0.517830     -0.133307      0.102869
     -0.88752      4.41086     11.26569        -0.094513      0.079117     -0.099969
      3.53087      6.17274     12.05948         0.715760     -0.458093      0.896436
     -0.00467      1.84571     12.06231         0.575756     -0.795221      0.958321
      6.19395      5.81854     12.86125         0.106102      0.002247     -0.009404
      2.63889      1.47931     12.86136         0.158301     -0.009936     -0.061644
     -0.89561      7.96837     12.86294         0.041836     -0.274914     -0.017342
      4.41231      3.64275     12.86646         0.050572     -0.217039     -0.064172
     -0.02423      5.47195     13.64778        -0.438222      0.358446     -0.664517
      5.28658      1.12226     13.67345        -0.450230      0.406350     -0.860009
      2.68565      5.06388     14.53607        -0.120994      0.099565     -0.058094
      0.88504      2.87533     14.53149        -0.105347      0.009836     -0.115287
      4.42768      7.21252     14.55197        -0.017111     -0.135914     -0.115086
      7.97341      0.73065     14.56485         0.082916      0.053625     -0.106527
      1.78160      0.38670     15.42026        -0.026361      0.029244     -0.256364
      5.32463      4.73523     15.42602         0.014145     -0.021947     -0.416886
     -0.88228      4.35442     16.23383        -0.006746      0.013710     -0.341368
      0.92208      6.48803     16.27472        -0.014848      0.386850     -0.254729
      4.46612      0.03672     16.23483        -0.377387     -0.006014     -0.234390
      6.21179      2.09547     16.31987         0.010557      0.218966     -0.212993
      1.81987      3.89332     16.86913        -0.055453      0.152186     -0.268425
      5.38222      8.27249     16.93593        -0.032025      0.044560     -0.176286
      5.72196      4.25985     18.38146         0.216448      0.036195     -0.990581
      0.51861      8.66867     18.39929        -0.031104      0.221099     -0.961159
      3.68494      8.01100     19.07039        -0.035351     -0.061430     -0.003962
      5.11818      1.20256      8.29776        -0.010717     -0.009752      0.050619
     -0.13179      5.58015      8.17562         0.008502     -0.002314      0.057458
      1.67857      0.43269     10.39431         0.070910      0.039961      0.040999
      5.21338      4.77770     10.38619        -0.053564     -0.069959      0.049035
      1.74847      3.99751     12.04205        -0.220511      0.181826      0.250996
      5.31086      8.31688     12.05332        -0.208665      0.179124      0.212138
      7.07197      3.28654     13.67936         0.254372     -0.226153     -0.198085
      1.74521      7.59427     13.68492         0.289372     -0.193202     -0.213529
      3.58676      2.49789     15.33811         0.011473     -0.033290      0.008034
      7.13575      6.82192     15.35889         0.008468     -0.044752      0.063243
      0.12972      1.72845     17.27502         0.024066      0.012745      0.037724
      3.57422      5.93172     17.40326         0.068309     -0.059746      0.028240
      6.06843      7.67596      8.95154         0.268962      0.073294     -0.927336
      7.78905      2.69401     10.27558        -0.727914      0.456380     -0.608379
      1.00328      4.58850     15.43034         0.216402     -0.629820      0.583545
      6.31955      0.21540     15.44996         0.137338     -0.203160     -0.108919
      2.50508      3.31831      8.94624        -0.369940      0.487757     -1.349366
     -0.87474      6.13812     12.06974         0.902339     -0.542163      1.041199
      6.25059      3.82383     16.81047        -0.231717      0.590023      1.258862
      1.01055      8.24002     16.81875        -0.016542     -0.452839      1.172955
      2.45917      6.97095     10.27885        -0.068981      0.336360     -0.526288
      4.41774      1.80340     12.04861         1.006678     -0.902937      1.633656
      4.43938      5.41883     13.66401        -1.158985      0.827545     -1.465298
      0.88890      1.05555     13.67275        -1.166462      1.265180     -1.606802
 -----------------------------------------------------------------------------------
    total drift:                                0.009882      0.007049      0.175411
```

For H₂O alone:

```
  FREE ENERGIE OF THE ION-ELECTRON SYSTEM (eV)
  ---------------------------------------------------
  free  energy   TOTEN  =       -15.06444121 eV

  energy  without entropy=      -15.06444121  energy(sigma->0) =      -15.06444121
```

So E = −853.8931 − (−838.1119) − (−15.0644) = −0.717 eV, against PET-MAD's −0.713. The largest force on the molecule's atoms is 0.07 eV/Å.

With NH₃:

```
       N       E                     dE             d eps       ncg     rms          rms(c)
DAV:   1    -0.864177367134E+03   -0.86418E+03   -0.41961E+01  7216   0.257E+01    0.679E+01
DAV:   2    -0.864369479622E+03   -0.19211E+00   -0.10019E+02  7552   0.292E+01    0.592E+01
DAV:   3    -0.859459008432E+03    0.49105E+01   -0.35191E+00  8216   0.177E+01    0.514E+01
DAV:   4    -0.860288358206E+03   -0.82935E+00   -0.71237E+00  8096   0.100E+01    0.267E+01
DAV:   5    -0.859121198757E+03    0.11672E+01   -0.15144E+00  8168   0.721E+00    0.129E+01
DAV:   6    -0.858394274558E+03    0.72692E+00   -0.33940E+00  8448   0.671E+00    0.103E+01
DAV:   7    -0.858666863260E+03   -0.27259E+00   -0.63284E-01  7376   0.280E+00    0.833E+00
DAV:   8    -0.858957943039E+03   -0.29108E+00   -0.47074E-01  8112   0.244E+00    0.383E+00
DAV:   9    -0.858931783593E+03    0.26159E-01   -0.21709E-01  8440   0.178E+00    0.147E+00
DAV:  10    -0.858936759960E+03   -0.49764E-02   -0.70839E-02  7696   0.124E+00    0.814E-01
DAV:  11    -0.858936578062E+03    0.18190E-03   -0.29960E-02  8472   0.740E-01    0.509E-01
DAV:  12    -0.858937290139E+03   -0.71208E-03   -0.11631E-02  7976   0.502E-01    0.351E-01
DAV:  13    -0.858939248975E+03   -0.19588E-02   -0.79453E-03  7392   0.366E-01    0.242E-01
DAV:  14    -0.858940975459E+03   -0.17265E-02   -0.58123E-03  7120   0.253E-01    0.194E-01
DAV:  15    -0.858941432549E+03   -0.45709E-03   -0.11024E-03  7096   0.148E-01    0.166E-01
DAV:  16    -0.858943877401E+03   -0.24449E-02   -0.44211E-03  6496   0.204E-01    0.111E-01
DAV:  17    -0.858944790815E+03   -0.91341E-03   -0.18324E-03  7208   0.951E-02    0.120E-01
DAV:  18    -0.858944906749E+03   -0.11593E-03   -0.16385E-04  4528   0.820E-02    0.986E-02
DAV:  19    -0.858946161008E+03   -0.12543E-02   -0.19108E-03  6360   0.132E-01    0.677E-02
DAV:  20    -0.858947459433E+03   -0.12984E-02   -0.15122E-03  6672   0.768E-02    0.637E-02
DAV:  21    -0.858948495027E+03   -0.10356E-02   -0.12437E-03  6352   0.700E-02    0.499E-02
DAV:  22    -0.858949115406E+03   -0.62038E-03   -0.81829E-04  5808   0.773E-02    0.321E-02
DAV:  23    -0.858949304691E+03   -0.18928E-03   -0.78777E-04  6016   0.518E-02    0.324E-02
DAV:  24    -0.858949334821E+03   -0.30130E-04   -0.10594E-04  3992   0.400E-02
   1 F= -.85894933E+03 E0= -.85894933E+03  d E =-.245051E-51  mag=     4.0004

  FREE ENERGIE OF THE ION-ELECTRON SYSTEM (eV)
  ---------------------------------------------------
  free  energy   TOTEN  =      -858.94933482 eV

  energy  without entropy=     -858.94933482  energy(sigma->0) =     -858.94933482

 dipolmoment           0.000000      0.000000     -0.209164 electrons x Angstroem

 POSITION                                       TOTAL-FORCE (eV/Angst)
 -----------------------------------------------------------------------------------
      3.99982      7.77892     20.20246         0.032124      0.006070      0.048811
      4.12045      8.41716     18.69932         0.048896      0.039051     -0.012724
      2.69838      8.49091     19.52067        -0.046211      0.059914      0.024650
      3.50418      7.90887     19.33016        -0.047105     -0.081362     -0.109780
      6.69070      7.13631      7.35045        -0.516700      0.473260      1.512067
      3.00266      2.86863      7.37813         0.148769      0.056971      0.754550
      6.88383      3.42210      8.87624         0.593568     -0.392471      0.795216
      1.60269      7.76280      8.87069         0.254575     -0.384672      0.543936
      0.80227      3.00959      9.52586         0.422470     -0.000712      0.040177
      4.28597      7.20134      9.32760         0.294056      0.126501      0.183407
      2.56959      5.09644      9.50681         0.005331     -0.135617      0.171911
      7.93549      0.86773      9.30904        -0.058491     -0.492104      0.134690
      3.54525      2.55912     10.29974         0.400676     -0.322416      0.727714
      7.09283      6.86637     10.28825         0.047232     -0.059019      0.236254
      4.41101      0.01508     11.24363         0.115673      0.209641     -0.198644
      6.18600      2.20851     11.24394        -0.390375     -0.201185     -0.087660
      0.85711      6.52924     11.25829        -0.538137     -0.138571      0.119363
     -0.88752      4.41086     11.26569        -0.093279      0.096112     -0.086378
      3.53087      6.17274     12.05948         0.711428     -0.472068      0.903101
     -0.00467      1.84571     12.06231         0.586216     -0.788231      0.959225
      6.19395      5.81854     12.86125         0.113691     -0.000683     -0.007665
      2.63889      1.47931     12.86136         0.147315     -0.008937     -0.053246
     -0.89561      7.96837     12.86294         0.048151     -0.282990     -0.016767
      4.41231      3.64275     12.86646         0.044163     -0.195321     -0.049775
     -0.02423      5.47195     13.64778        -0.420872      0.346364     -0.652666
      5.28658      1.12226     13.67345        -0.478723      0.433928     -0.918751
      2.68703      5.06366     14.53912        -0.140827      0.098796     -0.047242
      0.88663      2.87483     14.53356        -0.102751      0.043010     -0.079377
      4.42545      7.21139     14.54811        -0.016404     -0.115555     -0.063970
      7.97750      0.73359     14.56088         0.041313      0.052452     -0.070055
      1.78160      0.38670     15.42026        -0.007483      0.006039     -0.218234
      5.32463      4.73523     15.42602         0.051337     -0.038300     -0.395314
     -0.88228      4.35442     16.23383        -0.023335      0.008823     -0.325874
      0.92208      6.48803     16.27472        -0.029360      0.398312     -0.266404
      4.46612      0.03672     16.23483        -0.403354     -0.082283     -0.100072
      6.21179      2.09547     16.31987         0.040788      0.206809     -0.192434
      1.81790      3.89958     16.87331        -0.044736      0.127134     -0.268865
      5.40257      8.25486     16.91924         0.002416      0.045460     -0.135072
      5.72196      4.25985     18.38146         0.206742      0.074240     -0.906537
      0.51861      8.66867     18.39929        -0.133548      0.243412     -0.875532
      5.11818      1.20256      8.29776        -0.012042     -0.009061      0.048297
     -0.13179      5.58015      8.17562         0.010198     -0.004256      0.047359
      1.67857      0.43269     10.39431         0.070652      0.048186      0.038278
      5.21338      4.77770     10.38619        -0.049720     -0.075114      0.044696
      1.74847      3.99751     12.04205        -0.218258      0.176453      0.248484
      5.31086      8.31688     12.05332        -0.218180      0.188920      0.217025
      7.07197      3.28654     13.67936         0.248128     -0.238151     -0.204558
      1.74521      7.59427     13.68492         0.305626     -0.177541     -0.220513
      3.58830      2.48941     15.34203         0.015047     -0.004332     -0.010274
      7.14593      6.82218     15.34191        -0.016913     -0.056570      0.080359
      0.14253      1.73566     17.24095         0.002374      0.007702      0.022701
      3.59436      5.96845     17.31837         0.070446     -0.044579      0.041433
      6.06843      7.67596      8.95154         0.262794      0.077040     -0.942778
      7.78905      2.69401     10.27558        -0.739843      0.437290     -0.627063
      1.00385      4.59041     15.43168         0.226912     -0.650785      0.532055
      6.33041      0.21149     15.46045         0.127958     -0.208143     -0.137339
      2.50508      3.31831      8.94624        -0.379437      0.465556     -1.354538
     -0.87474      6.13812     12.06974         0.909188     -0.546019      0.994798
      6.25059      3.82383     16.81047        -0.230392      0.556293      1.180458
      1.01055      8.24002     16.81875         0.048138     -0.437432      1.087394
      2.45917      6.97095     10.27885        -0.051721      0.348604     -0.549123
      4.41774      1.80340     12.04861         1.054978     -0.943143      1.698475
      4.43938      5.41883     13.66401        -1.149277      0.838154     -1.546574
      0.88890      1.05555     13.67275        -1.151898      1.291130     -1.705088
 -----------------------------------------------------------------------------------
    total drift:                                0.013364      0.003639      0.020534
```

For NH₃ alone:

```
  FREE ENERGIE OF THE ION-ELECTRON SYSTEM (eV)
  ---------------------------------------------------
  free  energy   TOTEN  =       -20.19720939 eV

  energy  without entropy=      -20.19720939  energy(sigma->0) =      -20.19720939
```

So E = −858.9493 − (−838.1119) − (−20.1972) = −0.640 eV, against PET-MAD's −0.642. The largest force on the molecule's atoms is 0.14 eV/Å.

With CO₂:

```
       N       E                     dE             d eps       ncg     rms          rms(c)
DAV:   1    -0.879043933733E+03   -0.87904E+03   -0.61136E+01  7848   0.349E+01    0.690E+01
DAV:   2    -0.864805048481E+03    0.14239E+02   -0.45675E+01  8160   0.313E+01    0.596E+01
DAV:   3    -0.863824769705E+03    0.98028E+00   -0.22370E+01  8216   0.129E+01    0.546E+01
DAV:   4    -0.869804917343E+03   -0.59801E+01   -0.71875E+01  8336   0.223E+01    0.333E+01
DAV:   5    -0.863092736198E+03    0.67122E+01   -0.32335E+01  8328   0.171E+01    0.159E+01
DAV:   6    -0.862405594525E+03    0.68714E+00   -0.69214E+00  7608   0.695E+00    0.112E+01
DAV:   7    -0.862890905673E+03   -0.48531E+00   -0.19035E+00  8400   0.312E+00    0.110E+01
DAV:   8    -0.863147441929E+03   -0.25654E+00   -0.25494E-01  7960   0.150E+00    0.990E+00
DAV:   9    -0.863158122441E+03   -0.10681E-01   -0.11027E+00  7968   0.428E+00    0.455E+00
DAV:  10    -0.863300747476E+03   -0.14263E+00   -0.64287E-01  8360   0.248E+00    0.746E+00
DAV:  11    -0.863291912796E+03    0.88347E-02   -0.11118E-01  6952   0.965E-01    0.731E+00
DAV:  12    -0.863334370907E+03   -0.42458E-01   -0.11822E-02  8488   0.401E-01    0.706E+00
DAV:  13    -0.863578886988E+03   -0.24452E+00   -0.18614E-01  8096   0.184E+00    0.526E+00
DAV:  14    -0.863751258149E+03   -0.17237E+00   -0.24310E-01  8832   0.191E+00    0.343E+00
DAV:  15    -0.863800219772E+03   -0.48962E-01   -0.79384E-02  8832   0.110E+00    0.238E+00
DAV:  16    -0.863819825975E+03   -0.19606E-01   -0.41298E-02  8200   0.965E-01    0.157E+00
DAV:  17    -0.863840400875E+03   -0.20575E-01   -0.58692E-02  7808   0.997E-01    0.741E-01
DAV:  18    -0.863851672436E+03   -0.11272E-01   -0.40517E-02  7920   0.621E-01    0.444E-01
DAV:  19    -0.863852826542E+03   -0.11541E-02   -0.65722E-03  7032   0.349E-01    0.408E-01
DAV:  20    -0.863854562346E+03   -0.17358E-02   -0.22499E-03  7256   0.151E-01    0.228E-01
DAV:  21    -0.863855603383E+03   -0.10410E-02   -0.19131E-03  7352   0.156E-01    0.135E-01
DAV:  22    -0.863856367770E+03   -0.76439E-03   -0.88251E-04  6280   0.824E-02    0.786E-02
DAV:  23    -0.863856778340E+03   -0.41057E-03   -0.48739E-04  5000   0.787E-02    0.631E-02
DAV:  24    -0.863857226273E+03   -0.44793E-03   -0.50644E-04  5352   0.665E-02    0.563E-02
DAV:  25    -0.863857617567E+03   -0.39129E-03   -0.46243E-04  5216   0.632E-02    0.471E-02
DAV:  26    -0.863858228864E+03   -0.61130E-03   -0.14057E-03  6264   0.712E-02    0.449E-02
DAV:  27    -0.863858443744E+03   -0.21488E-03   -0.65142E-04  5888   0.557E-02    0.386E-02
DAV:  28    -0.863858489871E+03   -0.46127E-04   -0.29379E-04  4336   0.419E-02
   1 F= -.86385849E+03 E0= -.86385849E+03  d E =-.281739E-11  mag=    -0.0037

  FREE ENERGIE OF THE ION-ELECTRON SYSTEM (eV)
  ---------------------------------------------------
  free  energy   TOTEN  =      -863.85848987 eV

  energy  without entropy=     -863.85848987  energy(sigma->0) =     -863.85848987

 dipolmoment           0.000000      0.000000     -0.078216 electrons x Angstroem

 POSITION                                       TOTAL-FORCE (eV/Angst)
 -----------------------------------------------------------------------------------
      6.33879      0.23426     19.27587         0.026674     -0.020096     -0.039954
      6.69070      7.13631      7.35045        -0.517367      0.474039      1.511745
      3.00266      2.86863      7.37813         0.151768      0.059727      0.746845
      6.88383      3.42210      8.87624         0.595368     -0.392441      0.793345
      1.60269      7.76280      8.87069         0.251235     -0.385377      0.540337
      0.80227      3.00959      9.52586         0.418945      0.001594      0.039895
      4.28597      7.20134      9.32760         0.301644      0.129171      0.177583
      2.56959      5.09644      9.50681         0.003778     -0.126403      0.169656
      7.93549      0.86773      9.30904        -0.058094     -0.498914      0.132325
      3.54525      2.55912     10.29974         0.397036     -0.320464      0.717910
      7.09283      6.86637     10.28825         0.049455     -0.064431      0.242505
      4.41101      0.01508     11.24363         0.114996      0.201955     -0.206031
      6.18600      2.20851     11.24394        -0.379264     -0.199442     -0.094866
      0.85711      6.52924     11.25829        -0.567536     -0.144956      0.125852
     -0.88752      4.41086     11.26569        -0.093357      0.105266     -0.088287
      3.53087      6.17274     12.05948         0.702174     -0.477115      0.870394
     -0.00467      1.84571     12.06231         0.588118     -0.779748      0.955507
      6.19395      5.81854     12.86125         0.139034      0.006513     -0.030150
      2.63889      1.47931     12.86136         0.148327     -0.000042     -0.070906
     -0.89561      7.96837     12.86294         0.049072     -0.303411     -0.027174
      4.41231      3.64275     12.86646         0.045708     -0.221886     -0.071543
     -0.02423      5.47195     13.64778        -0.449441      0.363127     -0.717534
      5.28658      1.12226     13.67345        -0.479120      0.426331     -0.953331
      2.68624      5.06120     14.53939        -0.121979      0.102640     -0.058632
      0.88824      2.87336     14.53909        -0.098425      0.011820     -0.095732
      4.41509      7.21086     14.54432        -0.011323     -0.142003     -0.141833
      7.97503      0.73420     14.55659         0.076800      0.054628     -0.106392
      1.78160      0.38670     15.42026        -0.019069      0.024935     -0.321668
      5.32463      4.73523     15.42602        -0.028255      0.030163     -0.452917
     -0.88228      4.35442     16.23383         0.025920     -0.002021     -0.350070
      0.92208      6.48803     16.27472         0.028625      0.432745     -0.253957
      4.46612      0.03672     16.23483        -0.189646     -0.051207     -0.125165
      6.21179      2.09547     16.31987         0.050636      0.051099     -0.256313
      1.83021      3.91449     16.88214        -0.051447      0.127420     -0.298235
      5.39981      8.21445     16.89274         0.054289      0.035631     -0.040251
      5.72196      4.25985     18.38146         0.139771      0.125664     -0.978045
      0.51861      8.66867     18.39929         0.035897      0.178071     -1.037637
      7.09880      1.10789     19.33715         0.132519      0.204474      0.020079
      3.79214      8.05123     19.29937        -0.180708     -0.173575      0.013634
      5.11818      1.20256      8.29776        -0.009319     -0.009282      0.040038
     -0.13179      5.58015      8.17562         0.009605     -0.006278      0.044925
      1.67857      0.43269     10.39431         0.073538      0.052070      0.037426
      5.21338      4.77770     10.38619        -0.059658     -0.077502      0.047188
      1.74847      3.99751     12.04205        -0.214589      0.177298      0.251865
      5.31086      8.31688     12.05332        -0.222677      0.185265      0.208288
      7.07197      3.28654     13.67936         0.246745     -0.234710     -0.194600
      1.74521      7.59427     13.68492         0.301904     -0.179954     -0.209267
      3.59074      2.49368     15.34282         0.018080     -0.033799      0.008105
      7.14675      6.81437     15.33418        -0.002424     -0.029783      0.095818
      0.14374      1.74193     17.28624         0.020991      0.001131      0.039627
      3.61782      6.00956     17.29045         0.061283     -0.023206      0.041327
      6.06843      7.67596      8.95154         0.251734      0.081945     -0.942560
      7.78905      2.69401     10.27558        -0.742651      0.433351     -0.623820
      1.00604      4.58321     15.43691         0.200726     -0.550243      0.589305
      6.33276      0.21422     15.45065        -0.053939     -0.133488     -0.080182
      2.50508      3.31831      8.94624        -0.377697      0.452308     -1.346628
     -0.87474      6.13812     12.06974         0.947209     -0.540036      1.041443
      6.25059      3.82383     16.81047        -0.111610      0.508994      1.391164
      1.01055      8.24002     16.81875        -0.349890     -0.454450      1.257950
      2.45917      6.97095     10.27885        -0.029862      0.343141     -0.540032
      4.41774      1.80340     12.04861         1.030881     -0.924866      1.711705
      4.43938      5.41883     13.66401        -1.188458      0.838389     -1.498656
      0.88890      1.05555     13.67275        -1.082682      1.280222     -1.611421
 -----------------------------------------------------------------------------------
    total drift:                                0.020285      0.013364     -0.027433
```

For CO₂ alone:

```
  FREE ENERGIE OF THE ION-ELECTRON SYSTEM (eV)
  ---------------------------------------------------
  free  energy   TOTEN  =       -25.19075556 eV

  energy  without entropy=      -25.19075556  energy(sigma->0) =      -25.19075556
```

So E = −863.8585 − (−838.1119) − (−25.1908) = −0.556 eV, against PET-MAD's −0.614. The largest force on the molecule's atoms is 0.25 eV/Å.

### Result

| Molecule | PET-MAD (eV) | DFT at that geometry, where checked (eV) | Closest contacts (Å) |
| --- | --- | --- | --- |
| H₂O | −0.71 | −0.72 | H–O 1.81, O–K 2.67 |
| NH₃ | −0.64 | −0.64 | H–O 2.20, N–K 2.80 |
| CO₂ | −0.61 | −0.56 | C–O 2.62, O–K 2.85 |
| CO | −0.32 |  | C–O 2.82, O–O 3.21 |
| H₂O, split | 1.56 |  | H–O 0.97, O–Ru 2.09 |

DFT differs from PET-MAD by 0.00, 0.00 and +0.06 eV. The largest in size, 0.06 eV, is taken as PET-MAD's error bar for the molecules that were checked.

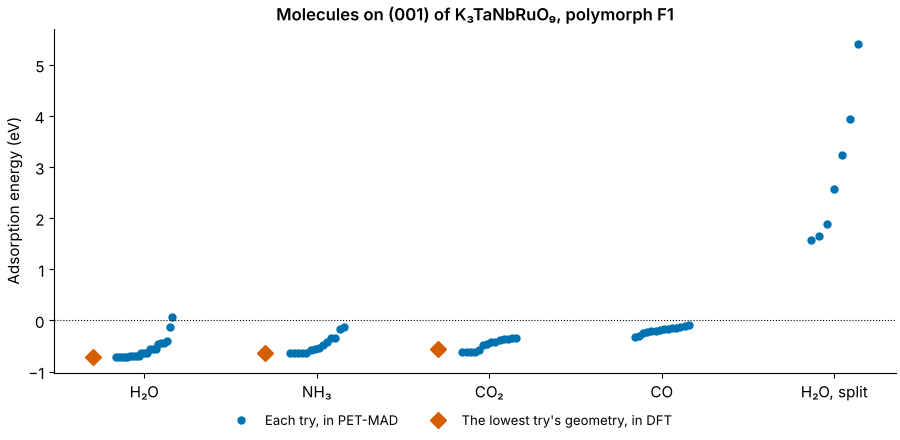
The adsorption energy at the end of each try that counts. Below zero the molecule is bound.

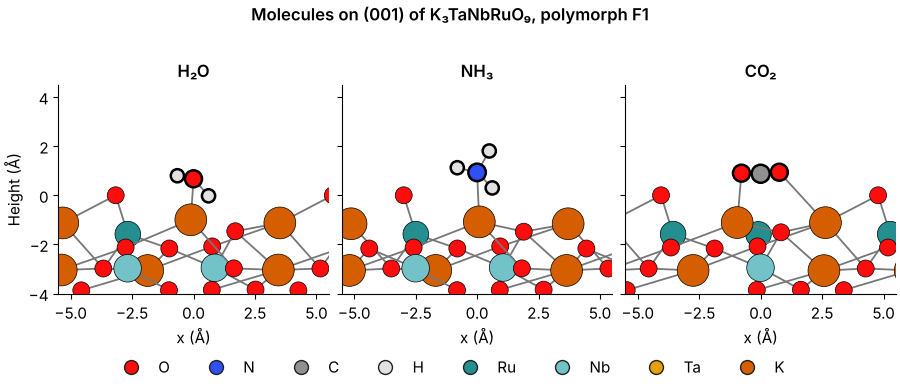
The geometries of the most strongly bound molecules in PET-MAD, seen along y, with a slice of the slab 7.2 Å deep. The molecule's atoms have heavy outlines and are drawn in front, and heights are from the face's outermost atom, which can lie outside the slice.

### Limits

These are static energies at 0 K for one molecule in each cell, with no zero-point energy or entropy. No barrier to splitting was calculated, and a search from random starts can miss the lowest site. Molecules with a spin, such as O₂, were left out, as PET-MAD has none. CO₂ was only started straight, and its lowest try stayed nearly so. Bent and bonded to the face, it might bind far more strongly. Spin–orbit coupling is left out, though it is strong in Ta.

In DFT the net moment is 2.0 μB in size for the clean slab, but 4.0 with H₂O, 4.0 with NH₃ and 0.0 with CO₂. So those energies include a change of spin state, which may be an accident of the run rather than the molecule's doing, and the ± may include it too.

## Optical transitions of the defects in polymorph F1 of K₃TaNbRuO₉

Light moves an electron faster than the atoms can follow. So a defect absorbs at its level's distance from a band plus the energy by which its new charge then relaxes, and emits at that distance less the relaxation of its old one. Each of those relaxation energies needs one charge calculated with the atoms where the other charge had left them.

The supercell of 120 atoms, the settings of VASP's r²SCAN+rVV10+U, the formation energy and the crystal's chemical potentials are those of the native point defects. There the perfect cell's energy was −1606.3676 eV, and the band edges gave E_v = 0.773 eV and a gap of 1.36 eV.

In such a cell the atoms screen the old charge q′, and only the electrons screen the new one, q. A unit charge's images cost 0.2801 eV with the electronic permittivity (as DFT gave it for the dielectric response, with principal values of 6.24, 6.46 and 6.58) and 0.0125 eV with the static one, so the relaxed atoms hold a charge p = −q′(1 − 0.0125/0.2801). After Gake, Kumagai, Freysoldt and Oba, the correction is then the old charge's own, less 0.2801(q′ + p)², plus 0.2801(q + p)², less (q + p)C + (q − q′)C′. C is the constant by which the sudden change of potential at the far atoms differs from a point charge's, and C′ is the old charge's such constant, from its table. That point charge is put on the atom with the largest share of the orbital, if that is over a quarter, and otherwise on the defect. A transition's error bar has those two constants' scatter and the two states' change with k. Levels in the gap were taken with common defects first. The list needn't be complete, and some of its defects may be rare.

### The Nb-on-Ta antisite (0/−1)

Among the native defects, the two relaxed states gave these values.

| State | E_defect − E_perfect (eV) | Far atoms' constant (V) | E_corr (eV) | E_f against the pure elements, at E_F = 0 (eV) |
|---|---|---|---|---|
| Nb-on-Ta antisite at 0 | 25.129 | 0.000 | 0.000 | 1.25 |
| Nb-on-Ta antisite at −1 | 27.011 | −0.013 | −0.001 | 2.36 |

At charge 0, with the atoms of charge −1, VASP ended with these iterations and levels, in eV.

```
       N       E                     dE             d eps       ncg     rms          rms(c)
...
DAV:  14    -0.158093169265E+04   -0.15404E-01   -0.19329E-01  2512   0.846E-01    0.228E+00
DAV:  15    -0.158092662771E+04    0.50649E-02   -0.13483E-01  2640   0.740E-01    0.111E+00
DAV:  16    -0.158092713940E+04   -0.51169E-03   -0.26557E-02  2480   0.359E-01    0.410E-01
DAV:  17    -0.158092569358E+04    0.14458E-02   -0.46983E-03  2264   0.147E-01    0.263E-01
DAV:  18    -0.158092585541E+04   -0.16184E-03   -0.70884E-03  2160   0.155E-01    0.141E-01
DAV:  19    -0.158092600409E+04   -0.14867E-03   -0.58395E-04  1096   0.677E-02
   1 F= -.15809260E+04 E0= -.15809260E+04  d E =-.272039E-30  mag=    -0.0000

  free  energy   TOTEN  =     -1580.92600409 eV
  energy  without entropy=    -1580.92600409  energy(sigma->0) =    -1580.92600409

 spin component 1
 k-point     1 :       0.2300   -0.2300    0.2920
  band No.  band energies     occupation
    415       0.4917      1.00000
    416       0.5489      1.00000
    417       0.5692      1.00000
    418       0.6050      1.00000
    419       0.7223      1.00000
    420       0.7669      1.00000
    421       1.7018      0.00000
    422       1.9941      0.00000
    423       2.0101      0.00000
    424       2.3491      0.00000
    425       2.4496      0.00000
    426       2.4560      0.00000
 spin component 2
 k-point     1 :       0.2300   -0.2300    0.2920
  band No.  band energies     occupation
    415       0.4896      1.00000
    416       0.5069      1.00000
    417       0.5165      1.00000
    418       0.5563      1.00000
    419       0.5651      1.00000
    420       0.6336      1.00000
    421       2.2999      0.00000
    422       2.3117      0.00000
    423       2.3384      0.00000
    424       2.3877      0.00000
    425       2.5017      0.00000
    426       2.5119      0.00000
```

This single point took 6 min of wall time on 16 CPU cores. Its potentials at the atoms were these, and are compared with those of the old charge's relaxed cell. Its atoms are O 1 to 72, K 73 to 96, Nb 97 to 105, Ru 106 to 113 and Ta 114 to 120.

```
       1 -76.6293       2 -76.4830       3 -76.5209       4 -76.7189       5 -76.6376
       6 -77.2353       7 -76.6293       8 -76.7628       9 -76.7932      10 -76.6607
      11 -76.7639      12 -76.4860      13 -76.7819      14 -76.4280      15 -76.8031
      16 -76.4473      17 -77.0696      18 -76.6941      19 -76.6843      20 -76.4898
      21 -76.5200      22 -77.0127      23 -76.4836      24 -76.7236      25 -76.3849
      26 -76.5136      27 -76.5859      28 -76.5387      29 -76.7301      30 -76.7556
      31 -76.7474      32 -76.6553      33 -76.8726      34 -76.4606      35 -76.8061
      36 -76.6975      37 -76.4077      38 -76.6375      39 -76.4696      40 -76.7974
      41 -77.3696      42 -76.7680      43 -77.2491      44 -76.8949      45 -76.8631
      46 -76.8642      47 -76.7711      48 -76.4548      49 -76.6994      50 -76.5915
      51 -76.8717      52 -76.6265      53 -77.1074      54 -76.7778      55 -77.3525
      56 -76.4767      57 -76.5069      58 -77.0586      59 -76.6440      60 -76.7058
      61 -76.5797      62 -76.5410      63 -76.5207      64 -76.5176      65 -76.8142
      66 -77.2294      67 -76.7302      68 -77.2623      69 -76.7039      70 -76.4655
      71 -76.7447      72 -76.7460      73 -13.1789      74 -13.1333      75 -13.1555
      76 -13.2204      77 -13.1952      78 -13.2063      79 -13.3939      80 -13.2383
      81 -13.1657      82 -13.3843      83 -13.1833      84 -13.1436      85 -13.3848
      86 -13.3854      87 -13.3988      88 -13.3902      89 -13.2113      90 -13.1921
      91 -13.1631      92 -13.2196      93 -13.3880      94 -13.1926      95 -13.2139
      96 -13.3937      97 -44.7401      98 -44.8100      99 -44.7497     100 -44.6779
     101 -44.8934     102 -44.8904     103 -44.6578     104 -44.8086     105 -44.8237
     106 -73.0760     107 -73.1071     108 -73.0001     109 -73.0694     110 -73.0645
     111 -73.1597     112 -73.5354     113 -73.0730     114 -47.3122     115 -47.3772
     116 -47.3097     117 -47.4754     118 -47.2786     119 -47.3838     120 -47.4568
```

Here p = 0.955, and C = 0.038 V with a scatter of 0.041 V, so the correction is −0.001 − 0.2801 × (−0.045)² + 0.2801 × (0.955)² − (0.955)(0.038) − (+1)(−0.013) = +0.232 eV. Charge 0 then relaxes by (−1580.9260 + (0.232)) − (−1581.2382 + (0.000)) = 0.54 eV.

At charge −1, with the atoms of charge 0, VASP ended with these iterations and levels, in eV.

```
       N       E                     dE             d eps       ncg     rms          rms(c)
...
DAV:  23    -0.157910040269E+04   -0.61334E-03   -0.39442E-03  1880   0.135E-01    0.188E-01
DAV:  24    -0.157910076704E+04   -0.36435E-03   -0.22721E-03  1488   0.998E-02    0.167E-01
DAV:  25    -0.157910115850E+04   -0.39146E-03   -0.18846E-03  1504   0.103E-01    0.167E-01
DAV:  26    -0.157910170852E+04   -0.55001E-03   -0.10255E-02  1808   0.240E-01    0.155E-01
DAV:  27    -0.157910222840E+04   -0.51989E-03   -0.50159E-03  2048   0.119E-01    0.115E-01
DAV:  28    -0.157910242933E+04   -0.20093E-03   -0.89032E-04  1216   0.783E-02
   1 F= -.15791024E+04 E0= -.15791024E+04  d E =-.269955E-11  mag=     1.0000

  free  energy   TOTEN  =     -1579.10242933 eV
  energy  without entropy=    -1579.10242933  energy(sigma->0) =    -1579.10242933

 spin component 1
 k-point     1 :       0.2300   -0.2300    0.2920
  band No.  band energies     occupation
    416       0.5598      1.00000
    417       0.5757      1.00000
    418       0.6203      1.00000
    419       0.6301      1.00000
    420       0.8327      1.00000
    421       2.0015      1.00000
    422       2.1899      0.00000
    423       2.3671      0.00000
    424       2.3930      0.00000
    425       2.4103      0.00000
    426       2.4239      0.00000
    427       2.5097      0.00000
 spin component 2
 k-point     1 :       0.2300   -0.2300    0.2920
  band No.  band energies     occupation
    415       0.6123      1.00000
    416       0.6585      1.00000
    417       0.7015      1.00000
    418       0.7359      1.00000
    419       0.7885      1.00000
    420       1.1848      1.00000
    421       2.1901      0.00000
    422       2.3232      0.00000
    423       2.3641      0.00000
    424       2.4473      0.00000
    425       2.4713      0.00000
    426       2.4959      0.00000
```

This single point took 10 min of wall time on 16 CPU cores. Its potentials at the atoms were these, and are compared with those of the old charge's relaxed cell. Its atoms are O 1 to 72, K 73 to 96, Nb 97 to 105, Ru 106 to 113 and Ta 114 to 120.

```
       1 -76.4730       2 -76.6167       3 -76.5101       4 -76.7060       5 -76.8178
       6 -76.7938       7 -76.8088       8 -76.8976       9 -76.9029      10 -76.8056
      11 -76.7268      12 -76.5407      13 -76.6952      14 -76.5781      15 -76.8146
      16 -76.5972      17 -77.1877      18 -76.8185      19 -76.8513      20 -76.5479
      21 -76.4970      22 -77.1278      23 -76.6223      24 -76.7931      25 -76.5409
      26 -76.6094      27 -76.6127      28 -76.6372      29 -76.8752      30 -76.9306
      31 -76.8253      32 -76.8346      33 -76.8346      34 -76.5438      35 -76.8745
      36 -76.8228      37 -76.5507      38 -76.5762      39 -76.5116      40 -76.8641
      41 -76.6418      42 -76.8902      43 -76.5382      44 -76.5541      45 -76.7179
      46 -76.5318      47 -76.8588      48 -76.5473      49 -76.8540      50 -76.5172
      51 -76.8395      52 -76.5515      53 -76.8340      54 -76.6941      55 -76.6121
      56 -76.5577      57 -76.5605      58 -76.7835      59 -76.4948      60 -76.6172
      61 -76.4943      62 -76.4834      63 -76.6213      64 -76.4648      65 -76.7217
      66 -76.7493      67 -76.6862      68 -76.5592      69 -76.7150      70 -76.5249
      71 -76.7325      72 -76.6544      73 -13.2700      74 -13.2916      75 -13.3668
      76 -13.3371      77 -13.3438      78 -13.2885      79 -13.3024      80 -13.3424
      81 -13.3770      82 -13.2296      83 -13.3282      84 -13.3853      85 -13.2970
      86 -13.2200      87 -13.2600      88 -13.3221      89 -13.2494      90 -13.3700
      91 -13.2518      92 -13.2718      93 -13.2509      94 -13.3674      95 -13.2538
      96 -13.1779      97 -44.8551      98 -44.8062      99 -44.8238     100 -44.8439
     101 -44.6145     102 -44.6104     103 -44.6905     104 -44.8154     105 -44.7318
     106 -72.8750     107 -73.2202     108 -73.1599     109 -73.1388     110 -73.1389
     111 -72.3153     112 -72.5605     113 -72.8718     114 -47.4452     115 -47.3354
     116 -47.4334     117 -47.3519     118 -47.3862     119 -47.5077     120 -47.3389
```

Here p = 0.000, and C = −0.075 V with a scatter of 0.090 V, so the correction is 0.000 − 0.2801 × (0.000)² + 0.2801 × (−1.000)² − (−1.000)(−0.075) − (−1)(0.000) = +0.205 eV. Charge −1 then relaxes by (−1579.1024 + (0.205)) − (−1579.3566 + (−0.001)) = 0.46 eV. At these atoms the electron is spread widely enough to count as a band's, so the defect's own relaxation energy may be larger than this.

The level is the difference of the two formation energies, 2.36 − (1.25) = 1.11 eV above the valence band. At charge −1 the electron is on a host Ru 3.9 Å away. A carrier spread out at the other charge's atoms, so the marked energies may be only bounds, with no band shape.

| The carrier comes from or goes to the | Zero-phonon line (eV) | Absorption (eV) | Emission (eV) | Width at 300 K (eV) |
|---|---|---|---|---|
| conduction band | 1.36 − 1.11 = 0.25 | 0.25 + 0.54 = 0.79 ± 0.07 | 0.25 − 0.46 = −0.21 ± 0.10 or less (so no light) |  |
| valence band | 1.11 | 1.11 + 0.46 = 1.57 ± 0.10 or more | 1.11 − 0.54 = 0.56 ± 0.07 |  |

### The Nb-on-Ta antisite (+1/0)

Among the native defects, the two relaxed states gave these values.

| State | E_defect − E_perfect (eV) | Far atoms' constant (V) | E_corr (eV) | E_f against the pure elements, at E_F = 0 (eV) |
|---|---|---|---|---|
| Nb-on-Ta antisite at +1 | 24.336 | 0.032 | −0.020 | 1.21 |
| Nb-on-Ta antisite at 0 | 25.129 | 0.000 | 0.000 | 1.25 |

At charge +1, with the atoms of charge 0, VASP ended with these iterations and levels, in eV.

```
       N       E                     dE             d eps       ncg     rms          rms(c)
...
DAV:  19    -0.158191933765E+04    0.10650E-02   -0.70920E-03  2168   0.228E-01    0.368E+00
DAV:  20    -0.158191636209E+04    0.29756E-02   -0.43739E-02  2416   0.338E-01    0.489E-01
DAV:  21    -0.158191841871E+04   -0.20566E-02   -0.67940E-03  2168   0.172E-01    0.401E-01
DAV:  22    -0.158191794862E+04    0.47009E-03   -0.24764E-03  1624   0.110E-01    0.353E-01
DAV:  23    -0.158191767895E+04    0.26967E-03   -0.70031E-04   976   0.613E-02    0.183E-01
DAV:  24    -0.158191758675E+04    0.92198E-04   -0.52125E-04   888   0.646E-02
   1 F= -.15819176E+04 E0= -.15819150E+04  d E =-.527189E-02  mag=    -0.9997

  free  energy   TOTEN  =     -1581.91758675 eV
  energy  without entropy=    -1581.91231486  energy(sigma->0) =    -1581.91495081

 spin component 1
 k-point     1 :       0.2300   -0.2300    0.2920
  band No.  band energies     occupation
    414       0.4559      1.00000
    415       0.4596      1.00000
    416       0.4769      1.00000
    417       0.4927      1.00000
    418       0.5187      1.00000
    419       0.6248      0.89134
    420       0.6597      0.10866
    421       2.2082      0.00000
    422       2.2437      0.00000
    423       2.3534      0.00000
    424       2.3822      0.00000
    425       2.3843      0.00000
 spin component 2
 k-point     1 :       0.2300   -0.2300    0.2920
  band No.  band energies     occupation
    415       0.4357      1.00000
    416       0.4666      1.00000
    417       0.4735      1.00000
    418       0.4996      1.00000
    419       0.5259      1.00000
    420       0.5597      1.00000
    421       1.9349      0.00000
    422       1.9399      0.00000
    423       2.1504      0.00000
    424       2.1893      0.00000
    425       2.2914      0.00000
    426       2.3055      0.00000
```

This single point took 6 min of wall time on 16 CPU cores. Its potentials at the atoms were these, and are compared with those of the old charge's relaxed cell. Its atoms are O 1 to 72, K 73 to 96, Nb 97 to 105, Ru 106 to 113 and Ta 114 to 120.

```
       1 -76.5075       2 -76.5891       3 -76.4895       4 -77.0126       5 -76.7258
       6 -76.8558       7 -76.7089       8 -76.8813       9 -76.8975      10 -76.7887
      11 -77.0311      12 -76.5015      13 -77.0089      14 -76.4772      15 -76.9089
      16 -76.5677      17 -77.3689      18 -76.8099      19 -76.7638      20 -76.5335
      21 -76.4773      22 -77.3134      23 -76.5313      24 -76.7506      25 -76.4377
      26 -76.5533      27 -76.6069      28 -76.5816      29 -77.0228      30 -76.8481
      31 -76.9995      32 -76.7353      33 -76.9037      34 -76.5088      35 -77.0229
      36 -76.8134      37 -76.4539      38 -76.5905      39 -76.4263      40 -77.0072
      41 -76.7944      42 -76.8529      43 -76.7123      44 -76.8771      45 -76.8969
      46 -76.8502      47 -77.0288      48 -76.4952      49 -77.0040      50 -76.4787
      51 -76.9083      52 -76.5662      53 -77.3761      54 -76.8147      55 -76.7590
      56 -76.5247      57 -76.4783      58 -77.3287      59 -76.5332      60 -76.7453
      61 -76.4540      62 -76.5994      63 -76.6100      64 -76.5799      65 -77.0350
      66 -76.8473      67 -77.0019      68 -76.7386      69 -76.8190      70 -76.5105
      71 -77.0406      72 -76.7823      73 -13.2049      74 -13.2294      75 -13.1853
      76 -13.1748      77 -13.2618      78 -13.2396      79 -13.2016      80 -13.2704
      81 -13.1962      82 -13.1689      83 -13.2475      84 -13.2508      85 -13.1948
      86 -13.2437      87 -13.1981      88 -13.1680      89 -13.2592      90 -13.2402
      91 -13.1886      92 -13.2594      93 -13.1903      94 -13.1561      95 -13.2627
      96 -13.2471      97 -44.7998      98 -44.8137      99 -44.8754     100 -44.8271
     101 -44.8011     102 -44.7969     103 -44.8089     104 -44.8731     105 -44.8305
     106 -73.3497     107 -73.2421     108 -73.0915     109 -73.3446     110 -73.3432
     111 -73.2378     112 -73.0874     113 -73.3485     114 -47.3767     115 -47.3156
     116 -47.3654     117 -47.3811     118 -47.3256     119 -47.4427     120 -47.3676
```

Here p = 0.000, and C = 0.126 V with a scatter of 0.094 V, so the correction is 0.000 − 0.2801 × (0.000)² + 0.2801 × (1.000)² − (1.000)(0.126) − (+1)(0.000) = +0.154 eV. Charge +1 then relaxes by (−1581.9150 + (0.154)) − (−1582.0314 + (−0.020)) = 0.29 eV. At these atoms the hole is spread widely enough to count as a band's, so the defect's own relaxation energy may be larger than this.

At charge 0, with the atoms of charge +1, VASP ended with these iterations and levels, in eV.

```
       N       E                     dE             d eps       ncg     rms          rms(c)
...
DAV:  14    -0.158099159940E+04   -0.21931E-01   -0.13039E-01  2512   0.686E-01    0.228E+00
DAV:  15    -0.158098378511E+04    0.78143E-02   -0.15642E-01  2632   0.805E-01    0.104E+00
DAV:  16    -0.158098388055E+04   -0.95439E-04   -0.30668E-02  2488   0.358E-01    0.460E-01
DAV:  17    -0.158098255570E+04    0.13248E-02   -0.44883E-03  2312   0.155E-01    0.259E-01
DAV:  18    -0.158098271290E+04   -0.15720E-03   -0.63123E-03  2184   0.148E-01    0.128E-01
DAV:  19    -0.158098279994E+04   -0.87035E-04   -0.47596E-04  1064   0.643E-02
   1 F= -.15809828E+04 E0= -.15809828E+04  d E =-.624536E-14  mag=    -0.0000

  free  energy   TOTEN  =     -1580.98279994 eV
  energy  without entropy=    -1580.98279994  energy(sigma->0) =    -1580.98279994

 spin component 1
 k-point     1 :       0.2300   -0.2300    0.2920
  band No.  band energies     occupation
    415       0.5602      1.00000
    416       0.5764      1.00000
    417       0.6008      1.00000
    418       0.7823      1.00000
    419       0.8167      1.00000
    420       1.1379      1.00000
    421       2.1585      0.00000
    422       2.2551      0.00000
    423       2.3161      0.00000
    424       2.3614      0.00000
    425       2.3996      0.00000
    426       2.4031      0.00000
 spin component 2
 k-point     1 :       0.2300   -0.2300    0.2920
  band No.  band energies     occupation
    415       0.4912      1.00000
    416       0.5064      1.00000
    417       0.5490      1.00000
    418       0.5721      1.00000
    419       0.6247      1.00000
    420       0.7802      1.00000
    421       2.1565      0.00000
    422       2.2865      0.00000
    423       2.3375      0.00000
    424       2.4156      0.00000
    425       2.4597      0.00000
    426       2.5600      0.00000
```

This single point took 5 min of wall time on 16 CPU cores. Its potentials at the atoms were these, and are compared with those of the old charge's relaxed cell. Its atoms are O 1 to 72, K 73 to 96, Nb 97 to 105, Ru 106 to 113 and Ta 114 to 120.

```
       1 -76.5774       2 -76.6396       3 -76.5154       4 -76.9043       5 -76.8403
       6 -76.8549       7 -76.8169       8 -76.7534       9 -76.8108      10 -76.7462
      11 -76.8959      12 -76.5859      13 -76.8843      14 -76.6109      15 -76.9129
      16 -76.5966      17 -76.9497      18 -76.6891      19 -76.8578      20 -76.5787
      21 -76.5797      22 -76.6646      23 -76.6585      24 -76.6845      25 -76.5388
      26 -76.6585      27 -76.5862      28 -76.5329      29 -76.3675      30 -76.8517
      31 -76.3836      32 -76.8200      33 -76.6065      34 -76.5105      35 -76.3700
      36 -76.5035      37 -76.6025      38 -76.5882      39 -76.5353      40 -76.6250
      41 -76.8673      42 -76.9340      43 -76.8082      44 -76.8984      45 -76.8758
      46 -76.8575      47 -76.6665      48 -76.5033      49 -76.6088      50 -76.5913
      51 -76.7875      52 -76.7271      53 -77.2093      54 -76.8249      55 -76.8542
      56 -76.6579      57 -76.5416      58 -77.1681      59 -76.6246      60 -76.8212
      61 -76.6349      62 -76.6453      63 -76.5876      64 -76.6487      65 -76.9183
      66 -76.9223      67 -76.8716      68 -76.8776      69 -76.8418      70 -76.5809
      71 -76.9404      72 -76.8146      73 -13.3234      74 -13.2876      75 -13.2713
      76 -13.3360      77 -13.1491      78 -13.3414      79 -13.1425      80 -13.1360
      81 -13.1589      82 -13.3259      83 -13.2416      84 -13.1017      85 -13.2512
      86 -13.1117      87 -13.3223      88 -13.3465      89 -13.2832      90 -13.1240
      91 -13.3318      92 -13.3456      93 -13.3426      94 -13.2944      95 -13.1713
      96 -13.3442      97 -44.8367      98 -44.6931      99 -44.8771     100 -44.7145
     101 -44.7814     102 -44.8527     103 -44.8334     104 -44.7726     105 -44.8531
     106 -73.1782     107 -73.0144     108 -73.1369     109 -72.7028     110 -72.9678
     111 -73.2150     112 -73.1331     113 -73.1863     114 -47.3728     115 -47.4025
     116 -47.4390     117 -47.4943     118 -47.4399     119 -47.5282     120 -47.4420
```

Here p = −0.955, and C = −0.037 V with a scatter of 0.042 V, so the correction is −0.020 − 0.2801 × (0.045)² + 0.2801 × (−0.955)² − (−0.955)(−0.037) − (−1)(0.032) = +0.232 eV. Charge 0 then relaxes by (−1580.9828 + (0.232)) − (−1581.2382 + (0.000)) = 0.49 eV.

The level is the difference of the two formation energies, 1.25 − (1.21) = 0.04 eV above the valence band. At charge +1 the hole is on a host Ru 3.9 Å away. A carrier spread out at the other charge's atoms, so the marked energies may be only bounds, with no band shape.

| The carrier comes from or goes to the | Zero-phonon line (eV) | Absorption (eV) | Emission (eV) | Width at 300 K (eV) |
|---|---|---|---|---|
| conduction band | 1.36 − 0.04 = 1.32 | 1.32 + 0.29 = 1.61 ± 0.10 or more | 1.32 − 0.49 = 0.83 ± 0.08 |  |
| valence band | 0.04 | 0.04 + 0.49 = 0.53 ± 0.08 | 0.04 − 0.29 = −0.25 ± 0.10 or less (so no light) |  |

### The Ru-on-Ta antisite (0/−1)

Among the native defects, the two relaxed states gave these values.

| State | E_defect − E_perfect (eV) | Far atoms' constant (V) | E_corr (eV) | E_f against the pure elements, at E_F = 0 (eV) |
|---|---|---|---|---|
| Ru-on-Ta antisite at 0 | 32.553 | 0.000 | 0.000 | 7.44 |
| Ru-on-Ta antisite at −1 | 34.467 | −0.052 | −0.040 | 8.54 |

At charge 0, with the atoms of charge −1, VASP ended with these iterations and levels, in eV.

```
       N       E                     dE             d eps       ncg     rms          rms(c)
...
DAV:  14    -0.157357074040E+04   -0.13894E-01   -0.13905E-01  2440   0.699E-01    0.228E+00
DAV:  15    -0.157356431518E+04    0.64252E-02   -0.10566E-01  2616   0.683E-01    0.887E-01
DAV:  16    -0.157356537126E+04   -0.10561E-02   -0.22337E-02  2432   0.307E-01    0.393E-01
DAV:  17    -0.157356436710E+04    0.10042E-02   -0.45073E-03  2296   0.153E-01    0.242E-01
DAV:  18    -0.157356467488E+04   -0.30778E-03   -0.34791E-03  2224   0.109E-01    0.131E-01
DAV:  19    -0.157356465625E+04    0.18633E-04   -0.26822E-04   968   0.574E-02
   1 F= -.15735647E+04 E0= -.15735647E+04  d E =-.116559E-13  mag=     3.0000

  free  energy   TOTEN  =     -1573.56465625 eV
  energy  without entropy=    -1573.56465625  energy(sigma->0) =    -1573.56465625

 spin component 1
 k-point     1 :       0.2300   -0.2300    0.2920
  band No.  band energies     occupation
    415       0.5539      1.00000
    416       0.5750      1.00000
    417       0.5823      1.00000
    418       0.6429      1.00000
    419       0.6926      1.00000
    420       0.7757      1.00000
    421       2.2733      0.00000
    422       2.3237      0.00000
    423       2.3850      0.00000
    424       2.4066      0.00000
    425       2.4785      0.00000
    426       2.4977      0.00000
 spin component 2
 k-point     1 :       0.2300   -0.2300    0.2920
  band No.  band energies     occupation
    412       0.5274      1.00000
    413       0.5463      1.00000
    414       0.5565      1.00000
    415       0.5743      1.00000
    416       0.5911      1.00000
    417       0.6203      1.00000
    418       1.7647      0.00000
    419       2.0279      0.00000
    420       2.0451      0.00000
    421       2.2384      0.00000
    422       2.4247      0.00000
    423       2.4861      0.00000
```

This single point took 6 min of wall time on 16 CPU cores. Its potentials at the atoms were these, and are compared with those of the old charge's relaxed cell. Its atoms are O 1 to 72, K 73 to 96, Nb 97 to 104, Ru 105 to 113 and Ta 114 to 120.

```
       1 -76.3948       2 -77.2365       3 -76.3996       4 -76.7349       5 -76.7572
       6 -76.7959       7 -77.4128       8 -76.7292       9 -76.8673      10 -76.6939
      11 -76.6666      12 -76.4878      13 -76.7186      14 -77.1773      15 -76.7732
      16 -76.5599      17 -77.1419      18 -77.0392      19 -76.7668      20 -76.5011
      21 -77.1950      22 -77.0182      23 -76.4668      24 -76.6824      25 -76.4692
      26 -76.4809      27 -76.5615      28 -76.4800      29 -76.7461      30 -76.8579
      31 -76.7078      32 -76.7840      33 -76.6656      34 -76.3841      35 -76.7499
      36 -76.6745      37 -76.4805      38 -76.4096      39 -76.3842      40 -76.8225
      41 -76.6589      42 -76.8723      43 -76.6230      44 -76.8255      45 -76.7802
      46 -76.6562      47 -76.8921      48 -76.4905      49 -76.8193      50 -76.3613
      51 -76.7372      52 -76.4594      53 -77.0066      54 -76.6560      55 -76.7875
      56 -76.4346      57 -76.4100      58 -77.0109      59 -76.5574      60 -76.7476
      61 -76.3776      62 -76.4683      63 -76.5172      64 -76.5991      65 -76.7653
      66 -76.8453      67 -76.7385      68 -76.6714      69 -76.7012      70 -77.0325
      71 -76.7605      72 -76.6436      73 -13.1684      74 -13.1488      75 -13.3049
      76 -13.3499      77 -13.1608      78 -13.1334      79 -13.1280      80 -13.2017
      81 -13.1638      82 -13.2869      83 -13.2731      84 -13.3155      85 -13.1786
      86 -13.1664      87 -13.1403      88 -13.1637      89 -13.1904      90 -13.2829
      91 -13.3132      92 -13.1776      93 -13.2899      94 -13.1506      95 -13.1310
      96 -13.1435      97 -44.7394      98 -44.7159      99 -44.8572     100 -44.7225
     101 -44.8698     102 -44.7186     103 -44.7560     104 -44.8180     105 -73.0153
     106 -73.1467     107 -73.1976     108 -73.0401     109 -73.3473     110 -73.0826
     111 -73.1099     112 -73.0391     113 -73.0415     114 -47.3572     115 -47.2698
     116 -47.3646     117 -47.3098     118 -47.4063     119 -47.3949     120 -47.2463
```

Here p = 0.955, and C = 0.051 V with a scatter of 0.051 V, so the correction is −0.040 − 0.2801 × (−0.045)² + 0.2801 × (0.955)² − (0.955)(0.051) − (+1)(−0.052) = +0.219 eV. Charge 0 then relaxes by (−1573.5647 + (0.219)) − (−1573.8148 + (0.000)) = 0.47 eV.

At charge −1, with the atoms of charge 0, VASP ended with these iterations and levels, in eV.

```
       N       E                     dE             d eps       ncg     rms          rms(c)
...
DAV:  15    -0.157168072060E+04    0.56958E-02   -0.19077E-01  2496   0.836E-01    0.163E+00
DAV:  16    -0.157167614234E+04    0.45783E-02   -0.57986E-02  2568   0.576E-01    0.992E-01
DAV:  17    -0.157167666493E+04   -0.52259E-03   -0.20717E-02  2272   0.282E-01    0.404E-01
DAV:  18    -0.157167673483E+04   -0.69904E-04   -0.49413E-03  2240   0.150E-01    0.271E-01
DAV:  19    -0.157167722587E+04   -0.49104E-03   -0.17901E-03  1592   0.892E-02    0.154E-01
DAV:  20    -0.157167725824E+04   -0.32371E-04   -0.25001E-04   936   0.541E-02
   1 F= -.15716773E+04 E0= -.15716773E+04  d E =-.843898E-07  mag=     2.0000

  free  energy   TOTEN  =     -1571.67725824 eV
  energy  without entropy=    -1571.67725815  energy(sigma->0) =    -1571.67725820

 spin component 1
 k-point     1 :       0.2300   -0.2300    0.2920
  band No.  band energies     occupation
    415       0.6383      1.00000
    416       0.7523      1.00000
    417       0.8606      1.00000
    418       0.9401      1.00000
    419       1.0856      1.00000
    420       1.3809      1.00000
    421       2.2611      0.00000
    422       2.4039      0.00000
    423       2.4198      0.00000
    424       2.4610      0.00000
    425       2.5034      0.00000
    426       2.5430      0.00000
 spin component 2
 k-point     1 :       0.2300   -0.2300    0.2920
  band No.  band energies     occupation
    413       0.5848      1.00000
    414       0.5951      1.00000
    415       0.6546      1.00000
    416       0.6610      1.00000
    417       0.7212      1.00000
    418       2.0708      1.00000
    419       2.2082      0.00000
    420       2.3345      0.00000
    421       2.3598      0.00000
    422       2.3871      0.00000
    423       2.4965      0.00000
    424       2.5150      0.00000
```

This single point took 10 min of wall time on 16 CPU cores. Its potentials at the atoms were these, and are compared with those of the old charge's relaxed cell. Its atoms are O 1 to 72, K 73 to 96, Nb 97 to 104, Ru 105 to 113 and Ta 114 to 120.

```
       1 -76.5178       2 -76.4107       3 -76.5037       4 -76.8505       5 -76.7165
       6 -76.8699       7 -76.9247       8 -76.7179       9 -76.7199      10 -76.6715
      11 -76.7447      12 -76.4557      13 -76.8022      14 -76.3599      15 -76.8592
      16 -76.5324      17 -76.7791      18 -76.4129      19 -76.7362      20 -76.5318
      21 -76.4653      22 -76.9996      23 -76.5218      24 -76.6454      25 -76.4609
      26 -76.5453      27 -76.5981      28 -76.5864      29 -76.8088      30 -76.8237
      31 -76.7488      32 -76.7400      33 -76.7612      34 -76.5326      35 -76.8165
      36 -76.7389      37 -76.4757      38 -76.5542      39 -76.4947      40 -76.6712
      41 -76.7758      42 -76.8554      43 -76.7635      44 -76.7563      45 -76.7685
      46 -76.7327      47 -76.4878      48 -76.4289      49 -76.6415      50 -76.5435
      51 -76.5624      52 -76.5364      53 -77.0787      54 -76.7899      55 -76.7823
      56 -76.5412      57 -76.5515      58 -77.0623      59 -76.4727      60 -76.6828
      61 -76.5017      62 -76.5832      63 -76.5986      64 -76.5541      65 -76.8072
      66 -76.8968      67 -76.7511      68 -76.7918      69 -76.7729      70 -76.5433
      71 -76.8427      72 -76.7455      73 -13.2980      74 -13.2513      75 -13.1503
      76 -13.2317      77 -13.2829      78 -13.3239      79 -13.3035      80 -13.2450
      81 -13.2939      82 -13.1898      83 -13.1242      84 -13.1424      85 -13.2306
      86 -13.2152      87 -13.3181      88 -13.3387      89 -13.2387      90 -13.1360
      91 -13.1927      92 -13.3211      93 -13.1987      94 -13.2955      95 -13.3122
      96 -13.3180      97 -44.8239      98 -44.7612      99 -44.7070     100 -44.7682
     101 -44.6545     102 -44.7919     103 -44.7112     104 -44.8097     105 -73.0968
     106 -72.9697     107 -73.0244     108 -73.0775     109 -72.1646     110 -72.3537
     111 -73.0931     112 -73.1017     113 -73.0908     114 -47.3982     115 -47.3363
     116 -47.4992     117 -47.4439     118 -47.2632     119 -47.4473     120 -47.4243
```

Here p = 0.000, and C = −0.063 V with a scatter of 0.059 V, so the correction is 0.000 − 0.2801 × (0.000)² + 0.2801 × (−1.000)² − (−1.000)(−0.063) − (−1)(0.000) = +0.217 eV. Charge −1 then relaxes by (−1571.6773 + (0.217)) − (−1571.9009 + (−0.040)) = 0.48 eV. At these atoms the electron is spread widely enough to count as a band's, so the defect's own relaxation energy may be larger than this.

The level is the difference of the two formation energies, 8.54 − (7.44) = 1.10 eV above the valence band. A carrier spread out at the other charge's atoms, so the marked energies may be only bounds, with no band shape.

| The carrier comes from or goes to the | Zero-phonon line (eV) | Absorption (eV) | Emission (eV) | Width at 300 K (eV) |
|---|---|---|---|---|
| conduction band | 1.36 − 1.10 = 0.25 | 0.25 + 0.47 = 0.72 ± 0.08 | 0.25 − 0.48 = −0.23 ± 0.06 or less (so no light) |  |
| valence band | 1.10 | 1.10 + 0.48 = 1.58 ± 0.06 or more | 1.10 − 0.47 = 0.63 ± 0.08 |  |

### The Ru-on-Ta antisite (+1/0)

Among the native defects, the two relaxed states gave these values.

| State | E_defect − E_perfect (eV) | Far atoms' constant (V) | E_corr (eV) | E_f against the pure elements, at E_F = 0 (eV) |
|---|---|---|---|---|
| Ru-on-Ta antisite at +1 | 31.733 | −0.026 | 0.038 | 7.43 |
| Ru-on-Ta antisite at 0 | 32.553 | 0.000 | 0.000 | 7.44 |

At charge +1, with the atoms of charge 0, VASP ended with these iterations and levels, in eV.

```
       N       E                     dE             d eps       ncg     rms          rms(c)
...
DAV:  15    -0.157455208563E+04   -0.15438E-01   -0.19075E-01  2456   0.812E-01    0.219E+00
DAV:  16    -0.157454699677E+04    0.50889E-02   -0.29001E-02  2552   0.379E-01    0.179E+00
DAV:  17    -0.157454709292E+04   -0.96149E-04   -0.57459E-02  2344   0.532E-01    0.638E-01
DAV:  18    -0.157454695431E+04    0.13861E-03   -0.14734E-02  2312   0.247E-01    0.659E-01
DAV:  19    -0.157454649688E+04    0.45743E-03   -0.44876E-03  2112   0.138E-01    0.491E-01
DAV:  20    -0.157454651996E+04   -0.23076E-04   -0.22472E-03  1664   0.959E-02
   1 F= -.15745465E+04 E0= -.15745446E+04  d E =-.392540E-02  mag=     2.0000

  free  energy   TOTEN  =     -1574.54651996 eV
  energy  without entropy=    -1574.54259456  energy(sigma->0) =    -1574.54455726

 spin component 1
 k-point     1 :       0.2300   -0.2300    0.2920
  band No.  band energies     occupation
    414       0.5062      1.00000
    415       0.5160      1.00000
    416       0.5460      1.00000
    417       0.6511      0.99917
    418       0.6592      0.99491
    419       0.6741      0.93579
    420       0.7164      0.07013
    421       2.2621      0.00000
    422       2.3097      0.00000
    423       2.4131      0.00000
    424       2.4238      0.00000
    425       2.4317      0.00000
 spin component 2
 k-point     1 :       0.2300   -0.2300    0.2920
  band No.  band energies     occupation
    412       0.4999      1.00000
    413       0.5170      1.00000
    414       0.5292      1.00000
    415       0.5435      1.00000
    416       0.5571      1.00000
    417       0.6038      1.00000
    418       1.9120      0.00000
    419       2.0223      0.00000
    420       2.0742      0.00000
    421       2.1119      0.00000
    422       2.2324      0.00000
    423       2.3358      0.00000
```

This single point took 8 min of wall time on 16 CPU cores. Its potentials at the atoms were these, and are compared with those of the old charge's relaxed cell. Its atoms are O 1 to 72, K 73 to 96, Nb 97 to 104, Ru 105 to 113 and Ta 114 to 120.

```
       1 -76.4095       2 -76.8730       3 -76.3851       4 -76.9732       5 -76.7148
       6 -76.8134       7 -77.1046       8 -76.8122       9 -76.8848      10 -76.7488
      11 -76.9273      12 -76.4770      13 -76.9351      14 -76.7717      15 -76.8830
      16 -76.5559      17 -77.3162      18 -76.7353      19 -76.7321      20 -76.5020
      21 -76.8471      22 -77.2262      23 -76.4928      24 -76.6993      25 -76.4175
      26 -76.5137      27 -76.5837      28 -76.5428      29 -76.9474      30 -76.8218
      31 -76.9233      32 -76.7212      33 -76.7475      34 -76.4623      35 -76.9470
      36 -76.7348      37 -76.4500      38 -76.5421      39 -76.3838      40 -76.9633
      41 -76.6791      42 -76.8409      43 -76.6638      44 -76.8828      45 -76.8552
      46 -76.7365      47 -76.9797      48 -76.4556      49 -76.9580      50 -76.4382
      51 -76.9009      52 -76.5160      53 -77.2839      54 -76.7743      55 -76.7689
      56 -76.4765      57 -76.4477      58 -77.2904      59 -76.5251      60 -76.7473
      61 -76.3949      62 -76.5091      63 -76.5552      64 -76.5901      65 -77.0415
      66 -76.8493      67 -77.0250      68 -76.6937      69 -76.8074      70 -76.8162
      71 -77.0151      72 -76.7541      73 -13.1480      74 -13.1785      75 -13.1331
      76 -13.1534      77 -13.1980      78 -13.1907      79 -13.1445      80 -13.2135
      81 -13.1467      82 -13.1156      83 -13.1827      84 -13.1845      85 -13.1605
      86 -13.1834      87 -13.1410      88 -13.1365      89 -13.2187      90 -13.1576
      91 -13.1696      92 -13.2171      93 -13.1623      94 -13.1165      95 -13.1948
      96 -13.2029      97 -44.8031      98 -44.7832      99 -44.8805     100 -44.7839
     101 -44.8354     102 -44.7893     103 -44.8329     104 -44.8541     105 -73.2719
     106 -73.1989     107 -73.1077     108 -73.2635     109 -73.1093     110 -73.2393
     111 -73.2059     112 -73.0600     113 -73.3350     114 -47.3492     115 -47.2964
     116 -47.4055     117 -47.3551     118 -47.3478     119 -47.4133     120 -47.3383
```

Here p = 0.000, and C = 0.117 V with a scatter of 0.087 V, so the correction is 0.000 − 0.2801 × (0.000)² + 0.2801 × (1.000)² − (1.000)(0.117) − (+1)(0.000) = +0.164 eV. Charge +1 then relaxes by (−1574.5446 + (0.164)) − (−1574.6347 + (0.038)) = 0.22 eV. At these atoms the hole is spread widely enough to count as a band's, so the defect's own relaxation energy may be larger than this.

At charge 0, with the atoms of charge +1, VASP ended with these iterations and levels, in eV.

```
       N       E                     dE             d eps       ncg     rms          rms(c)
...
DAV:  14    -0.157357315434E+04   -0.15589E-01   -0.13009E-01  2488   0.671E-01    0.230E+00
DAV:  15    -0.157356534164E+04    0.78127E-02   -0.81714E-02  2624   0.609E-01    0.104E+00
DAV:  16    -0.157356725911E+04   -0.19175E-02   -0.27144E-02  2440   0.338E-01    0.470E-01
DAV:  17    -0.157356605135E+04    0.12078E-02   -0.45431E-03  2184   0.158E-01    0.262E-01
DAV:  18    -0.157356619282E+04   -0.14148E-03   -0.49322E-03  2232   0.125E-01    0.124E-01
DAV:  19    -0.157356626721E+04   -0.74391E-04   -0.31183E-04   960   0.547E-02
   1 F= -.15735663E+04 E0= -.15735663E+04  d E =-.165943E-35  mag=     3.0000

  free  energy   TOTEN  =     -1573.56626721 eV
  energy  without entropy=    -1573.56626721  energy(sigma->0) =    -1573.56626721

 spin component 1
 k-point     1 :       0.2300   -0.2300    0.2920
  band No.  band energies     occupation
    415       0.5810      1.00000
    416       0.6353      1.00000
    417       0.7681      1.00000
    418       0.9132      1.00000
    419       0.9524      1.00000
    420       1.1310      1.00000
    421       2.2413      0.00000
    422       2.3661      0.00000
    423       2.4120      0.00000
    424       2.4392      0.00000
    425       2.4577      0.00000
    426       2.4712      0.00000
 spin component 2
 k-point     1 :       0.2300   -0.2300    0.2920
  band No.  band energies     occupation
    412       0.5428      1.00000
    413       0.6066      1.00000
    414       0.6102      1.00000
    415       0.6409      1.00000
    416       0.6513      1.00000
    417       0.8123      1.00000
    418       2.1905      0.00000
    419       2.2537      0.00000
    420       2.3030      0.00000
    421       2.3629      0.00000
    422       2.4025      0.00000
    423       2.4841      0.00000
```

This single point took 5 min of wall time on 16 CPU cores. Its potentials at the atoms were these, and are compared with those of the old charge's relaxed cell. Its atoms are O 1 to 72, K 73 to 96, Nb 97 to 104, Ru 105 to 113 and Ta 114 to 120.

```
       1 -76.5188       2 -76.5898       3 -76.4705       4 -76.9774       5 -76.6533
       6 -76.8864       7 -76.6602       8 -76.8149       9 -76.8371      10 -76.7116
      11 -76.7982      12 -76.5098      13 -77.0434      14 -76.4987      15 -76.9153
      16 -76.5254      17 -77.0339      18 -76.4297      19 -76.7776      20 -76.4882
      21 -76.4147      22 -77.0442      23 -76.5757      24 -76.7314      25 -76.4459
      26 -76.5334      27 -76.5463      28 -76.6767      29 -76.8063      30 -76.7456
      31 -76.7798      32 -76.6706      33 -76.7536      34 -76.6056      35 -76.8182
      36 -76.7146      37 -76.4675      38 -76.6547      39 -76.4739      40 -76.7221
      41 -76.7602      42 -76.8054      43 -76.8179      44 -76.8271      45 -76.8540
      46 -76.7384      47 -76.7364      48 -76.4948      49 -76.6871      50 -76.6015
      51 -76.9280      52 -76.5674      53 -77.1316      54 -76.8279      55 -76.8118
      56 -76.5274      57 -76.5961      58 -77.0715      59 -76.5518      60 -76.7430
      61 -76.5064      62 -76.5706      63 -76.6219      64 -76.5940      65 -76.7747
      66 -76.8728      67 -76.7593      68 -76.7769      69 -76.7463      70 -76.3641
      71 -76.8329      72 -76.7266      73 -13.2408      74 -13.2065      75 -13.0617
      76 -13.1305      77 -13.2701      78 -13.2860      79 -13.2817      80 -13.2531
      81 -13.2435      82 -13.0925      83 -13.0550      84 -13.0634      85 -13.2391
      86 -13.2258      87 -13.2919      88 -13.3078      89 -13.2435      90 -13.0610
      91 -13.0886      92 -13.2989      93 -13.1120      94 -13.2519      95 -13.2875
      96 -13.3053      97 -44.8786      98 -44.7857      99 -44.7869     100 -44.7759
     101 -44.8021     102 -44.7920     103 -44.8396     104 -44.7757     105 -73.1579
     106 -73.1321     107 -72.9680     108 -73.0937     109 -72.6473     110 -72.9546
     111 -73.1573     112 -73.1110     113 -73.0900     114 -47.3702     115 -47.3958
     116 -47.4867     117 -47.4371     118 -47.3337     119 -47.4327     120 -47.4843
```

Here p = −0.955, and C = −0.042 V with a scatter of 0.048 V, so the correction is 0.038 − 0.2801 × (0.045)² + 0.2801 × (−0.955)² − (−0.955)(−0.042) − (−1)(−0.026) = +0.228 eV. Charge 0 then relaxes by (−1573.5663 + (0.228)) − (−1573.8148 + (0.000)) = 0.48 eV.

The level is the difference of the two formation energies, 7.44 − (7.43) = 0.01 eV above the valence band. A carrier spread out at the other charge's atoms, so the marked energies may be only bounds, with no band shape.

| The carrier comes from or goes to the | Zero-phonon line (eV) | Absorption (eV) | Emission (eV) | Width at 300 K (eV) |
|---|---|---|---|---|
| conduction band | 1.36 − 0.01 = 1.35 | 1.35 + 0.22 = 1.56 ± 0.09 or more | 1.35 − 0.48 = 0.87 ± 0.09 |  |
| valence band | 0.01 | 0.01 + 0.48 = 0.48 ± 0.09 | 0.01 − 0.22 = −0.21 ± 0.09 or less (so no light) |  |

### The Ta-on-Nb antisite (0/−1)

Among the native defects, the two relaxed states gave these values.

| State | E_defect − E_perfect (eV) | Far atoms' constant (V) | E_corr (eV) | E_f against the pure elements, at E_F = 0 (eV) |
|---|---|---|---|---|
| Ta-on-Nb antisite at 0 | −25.131 | 0.000 | 0.000 | −1.25 |
| Ta-on-Nb antisite at −1 | −23.191 | −0.015 | −0.002 | −0.09 |

At charge 0, with the atoms of charge −1, VASP ended with these iterations and levels, in eV.

```
       N       E                     dE             d eps       ncg     rms          rms(c)
...
DAV:  14    -0.163126113202E+04   -0.14830E-01   -0.14958E-01  2424   0.720E-01    0.219E+00
DAV:  15    -0.163125441229E+04    0.67197E-02   -0.91293E-02  2624   0.622E-01    0.992E-01
DAV:  16    -0.163125564119E+04   -0.12289E-02   -0.25450E-02  2376   0.333E-01    0.388E-01
DAV:  17    -0.163125451294E+04    0.11283E-02   -0.47823E-03  2296   0.160E-01    0.235E-01
DAV:  18    -0.163125471963E+04   -0.20669E-03   -0.41459E-03  2152   0.116E-01    0.124E-01
DAV:  19    -0.163125477950E+04   -0.59876E-04   -0.29758E-04   976   0.550E-02
   1 F= -.16312548E+04 E0= -.16312548E+04  d E =-.109651E-32  mag=    -0.0000

  free  energy   TOTEN  =     -1631.25477950 eV
  energy  without entropy=    -1631.25477950  energy(sigma->0) =    -1631.25477950

 spin component 1
 k-point     1 :       0.2300   -0.2300    0.2920
  band No.  band energies     occupation
    415       0.4979      1.00000
    416       0.5128      1.00000
    417       0.5360      1.00000
    418       0.5612      1.00000
    419       0.5661      1.00000
    420       0.7559      1.00000
    421       1.8850      0.00000
    422       2.0869      0.00000
    423       2.0963      0.00000
    424       2.3379      0.00000
    425       2.3894      0.00000
    426       2.4339      0.00000
 spin component 2
 k-point     1 :       0.2300   -0.2300    0.2920
  band No.  band energies     occupation
    415       0.4697      1.00000
    416       0.4904      1.00000
    417       0.4948      1.00000
    418       0.5521      1.00000
    419       0.5655      1.00000
    420       0.6210      1.00000
    421       2.1283      0.00000
    422       2.2346      0.00000
    423       2.2824      0.00000
    424       2.3131      0.00000
    425       2.4086      0.00000
    426       2.4437      0.00000
```

This single point took 6 min of wall time on 16 CPU cores. Its potentials at the atoms were these, and are compared with those of the old charge's relaxed cell. Its atoms are O 1 to 72, K 73 to 96, Nb 97 to 103, Ru 104 to 111 and Ta 112 to 120.

```
       1 -76.4575       2 -76.5718       3 -76.4026       4 -76.7374       5 -76.7942
       6 -76.8550       7 -76.7227       8 -77.2030       9 -77.1634      10 -77.1862
      11 -76.7826      12 -76.5040      13 -76.7085      14 -76.4270      15 -76.7489
      16 -76.5585      17 -77.4630      18 -76.8376      19 -76.7724      20 -76.4511
      21 -76.4467      22 -77.4149      23 -76.4513      24 -77.0313      25 -76.4010
      26 -76.6066      27 -76.5848      28 -76.5830      29 -76.9333      30 -76.8762
      31 -76.8470      32 -76.7449      33 -76.8255      34 -76.4543      35 -76.9333
      36 -76.8035      37 -76.4293      38 -76.4620      39 -76.4754      40 -76.9134
      41 -76.6744      42 -76.8435      43 -76.6641      44 -76.7521      45 -76.7896
      46 -76.6488      47 -76.8815      48 -76.4627      49 -76.9084      50 -76.4675
      51 -76.9229      52 -76.4272      53 -77.0489      54 -76.6647      55 -76.7199
      56 -76.4794      57 -76.4640      58 -76.9925      59 -76.5370      60 -76.6516
      61 -76.4183      62 -76.4821      63 -76.5626      64 -76.5048      65 -76.7353
      66 -76.7866      67 -76.7538      68 -76.6891      69 -76.7462      70 -76.4367
      71 -76.7483      72 -76.6604      73 -13.1639      74 -13.2965      75 -13.2389
      76 -13.2251      77 -13.3384      78 -13.1816      79 -13.3292      80 -13.3680
      81 -13.2302      82 -13.1564      83 -13.3401      84 -13.3768      85 -13.3453
      86 -13.2330      87 -13.1667      88 -13.2047      89 -13.2137      90 -13.2575
      91 -13.1744      92 -13.1937      93 -13.1781      94 -13.3326      95 -13.1974
      96 -13.1458      97 -44.8225      98 -44.8579      99 -44.8005     100 -44.7640
     101 -44.7136     102 -44.7775     103 -44.7160     104 -73.0555     105 -73.4890
     106 -73.1183     107 -73.2419     108 -73.2493     109 -73.0986     110 -73.0466
     111 -73.0542     112 -47.4980     113 -47.3685     114 -47.3824     115 -47.4064
     116 -47.3552     117 -47.3350     118 -47.2788     119 -47.5019     120 -47.3258
```

Here p = 0.955, and C = 0.046 V with a scatter of 0.050 V, so the correction is −0.002 − 0.2801 × (−0.045)² + 0.2801 × (0.955)² − (0.955)(0.046) − (+1)(−0.015) = +0.224 eV. Charge 0 then relaxes by (−1631.2548 + (0.224)) − (−1631.4989 + (0.000)) = 0.47 eV.

At charge −1, with the atoms of charge 0, VASP ended with these iterations and levels, in eV.

```
       N       E                     dE             d eps       ncg     rms          rms(c)
...
DAV:  17    -0.162933182755E+04   -0.45308E-03   -0.19784E-02  2368   0.284E-01    0.587E-01
DAV:  18    -0.162933244870E+04   -0.62115E-03   -0.43993E-03  2000   0.158E-01    0.317E-01
DAV:  19    -0.162933299408E+04   -0.54538E-03   -0.39415E-03  2144   0.133E-01    0.233E-01
DAV:  20    -0.162933334445E+04   -0.35037E-03   -0.81024E-04  1144   0.901E-02    0.197E-01
DAV:  21    -0.162933379629E+04   -0.45184E-03   -0.39912E-03  2040   0.155E-01    0.157E-01
DAV:  22    -0.162933388396E+04   -0.87665E-04   -0.18550E-03  1568   0.103E-01
   1 F= -.16293339E+04 E0= -.16293339E+04  d E =-.266293E-12  mag=     1.0000

  free  energy   TOTEN  =     -1629.33388396 eV
  energy  without entropy=    -1629.33388396  energy(sigma->0) =    -1629.33388396

 spin component 1
 k-point     1 :       0.2300   -0.2300    0.2920
  band No.  band energies     occupation
    416       0.5777      1.00000
    417       0.5787      1.00000
    418       0.6269      1.00000
    419       0.6450      1.00000
    420       0.8796      1.00000
    421       1.9717      1.00000
    422       2.1913      0.00000
    423       2.3715      0.00000
    424       2.3987      0.00000
    425       2.4121      0.00000
    426       2.4274      0.00000
    427       2.4863      0.00000
 spin component 2
 k-point     1 :       0.2300   -0.2300    0.2920
  band No.  band energies     occupation
    415       0.5887      1.00000
    416       0.5996      1.00000
    417       0.6766      1.00000
    418       0.8122      1.00000
    419       0.8578      1.00000
    420       1.3071      1.00000
    421       2.1896      0.00000
    422       2.3307      0.00000
    423       2.3719      0.00000
    424       2.4594      0.00000
    425       2.5033      0.00000
    426       2.5242      0.00000
```

This single point took 6 min of wall time on 16 CPU cores. Its potentials at the atoms were these, and are compared with those of the old charge's relaxed cell. Its atoms are O 1 to 72, K 73 to 96, Nb 97 to 103, Ru 104 to 111 and Ta 112 to 120.

```
       1 -76.5423       2 -76.5829       3 -76.5263       4 -76.8688       5 -76.6433
       6 -76.8817       7 -76.6057       8 -76.4302       9 -76.6840      10 -76.3997
      11 -76.8528      12 -76.5454      13 -76.8515      14 -76.5273      15 -76.7767
      16 -76.5607      17 -76.7655      18 -76.6823      19 -76.6137      20 -76.5745
      21 -76.5698      22 -76.7154      23 -76.4860      24 -76.5842      25 -76.5010
      26 -76.4665      27 -76.6219      28 -76.4348      29 -76.6835      30 -76.7858
      31 -76.6491      32 -76.6282      33 -76.6948      34 -76.5184      35 -76.6780
      36 -76.6414      37 -76.4744      38 -76.6111      39 -76.4766      40 -76.6515
      41 -76.8136      42 -76.8232      43 -76.8070      44 -76.8934      45 -76.8984
      46 -76.8029      47 -76.6882      48 -76.5465      49 -76.6647      50 -76.5669
      51 -76.7932      52 -76.5888      53 -77.1904      54 -76.7912      55 -76.8479
      56 -76.5394      57 -76.4598      58 -77.1304      59 -76.6148      60 -76.8002
      61 -76.5330      62 -76.6164      63 -76.6326      64 -76.6475      65 -76.8793
      66 -76.9303      67 -76.8218      68 -76.8315      69 -76.7687      70 -76.5554
      71 -76.8799      72 -76.7973      73 -13.3040      74 -13.1907      75 -13.2638
      76 -13.3369      77 -13.2184      78 -13.3606      79 -13.2195      80 -13.2521
      81 -13.2550      82 -13.3677      83 -13.2226      84 -13.1739      85 -13.2399
      86 -13.2699      87 -13.3622      88 -13.3370      89 -13.3340      90 -13.2708
      91 -13.3096      92 -13.3340      93 -13.3723      94 -13.1992      95 -13.3181
      96 -13.3760      97 -44.6973      98 -44.8091      99 -44.7291     100 -44.8490
     101 -44.8198     102 -44.8100     103 -44.8494     104 -73.1412     105 -72.1588
     106 -72.7395     107 -72.8049     108 -72.8073     109 -73.2130     110 -73.1490
     111 -73.1425     112 -47.3114     113 -47.3868     114 -47.3696     115 -47.5029
     116 -47.3721     117 -47.4552     118 -47.3893     119 -47.3153     120 -47.4434
```

Here p = 0.000, and C = −0.065 V with a scatter of 0.073 V, so the correction is 0.000 − 0.2801 × (0.000)² + 0.2801 × (−1.000)² − (−1.000)(−0.065) − (−1)(0.000) = +0.215 eV. Charge −1 then relaxes by (−1629.3339 + (0.215)) − (−1629.5584 + (−0.002)) = 0.44 eV.

The level is the difference of the two formation energies, −0.09 − (−1.25) = 1.17 eV above the valence band. Between the two relaxed structures the atoms move by ΔQ = √(Σ m Δr²) = 1.03 amu^½ Å, and the furthest by 0.05 Å. At charge −1 the electron is on a host Ru 3.9 Å away. ΔQ counts only the supercell's atoms, so the frequency takes the relaxation energies E′ before any correction, 0.244 eV at charge 0 and 0.224 eV at −1. Taking that one coordinate as harmonic, ħω = ħ√(2E′)/ΔQ is then 44.0 and 42.2 meV. The Huang–Rhys factors, the corrected energies over those, are 10.6 and 10.5. An emission band's width is √(8 ln 2) S_g ħω_g √(coth(ħω_e/2kT)/S_e), where g is the state that it ends in and e the one that it starts from.

| The carrier comes from or goes to the | Zero-phonon line (eV) | Absorption (eV) | Emission (eV) | Width at 300 K (eV) |
|---|---|---|---|---|
| conduction band | 1.36 − 1.17 = 0.19 | 0.19 + 0.47 = 0.66 ± 0.08 | 0.19 − 0.44 = −0.25 ± 0.08 (so no light) |  |
| valence band | 1.17 | 1.17 + 0.44 = 1.61 ± 0.08 | 1.17 − 0.47 = 0.70 ± 0.08 | 0.42 |

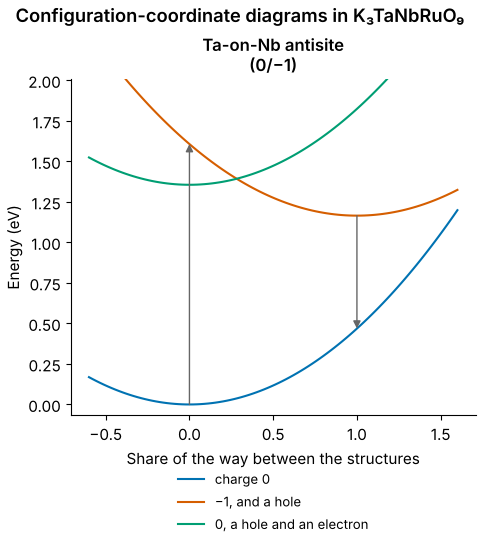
For one transition that has a band shape, each charge state's energy along the straight line between the two relaxed structures, drawn as a parabola through its two calculated points. The arrow up is absorption of an electron from the valence band into the defect, and any arrow down is emission as a hole is caught. The green curve is the blue one raised by the gap.

### Limits

Only two points fix each parabola, so a large change of structure is described roughly. No transition's strength was calculated, nor the rate at which it would pass without light, so these are where bands would lie and not how bright they would be. An absorption above the gap would be hidden by the crystal's own. The error bars leave out the cell's size and the functional.
